# Simulated properties of KRbNb3TlO9, polymorph S1401

The nominal charges in KRbNb3TlO9 are K +1, Rb +1, Nb +5, Tl +1 and O -2. A structure search gave the polymorphs and their orderings their names. “The learned potential” is the interatomic potential of that search. These logs supplement a report on the compound, whose other calculations supply the inputs that aren't derived here.

S1401, an ordered state, as relaxed in r²SCAN+rVV10 with no U, in fractional coordinates:
P1; a 9.961, b 10.057, c 10.352, α 87.9, β 75.5, γ 80.7
K 0.431 0.370 0.981
K 0.666 0.833 0.332
K 0.159 0.327 0.348
K 0.102 0.700 0.303
Rb 0.503 0.003 0.993
Rb 0.581 0.634 0.015
Rb 0.906 0.302 0.693
Rb 0.015 0.496 0.999
Nb 0.542 0.235 0.314
Nb 0.454 0.763 0.685
Nb 0.546 0.436 0.644
Nb 0.449 0.562 0.357
Nb 0.879 0.902 0.981
Nb 0.789 0.430 0.358
Nb 0.883 0.101 0.310
Nb 0.781 0.228 0.029
Nb 0.209 0.571 0.641
Nb 0.122 0.100 0.024
Nb 0.220 0.772 0.972
Nb 0.113 0.897 0.692
Tl 0.355 0.160 0.671
Tl 0.855 0.681 0.628
Tl 0.754 0.034 0.644
Tl 0.244 0.965 0.357
O 0.274 0.177 0.956
O 0.723 0.835 0.059
O 0.596 0.284 0.726
O 0.396 0.714 0.278
O 0.341 0.430 0.699
O 0.654 0.569 0.303
O 0.406 0.822 0.866
O 0.593 0.178 0.132
O 0.792 0.081 0.911
O 0.212 0.919 0.089
O 0.556 0.367 0.454
O 0.438 0.630 0.546
O 0.610 0.830 0.607
O 0.048 0.510 0.713
O 0.939 0.947 0.386
O 0.722 0.377 0.949
O 0.678 0.096 0.368
O 0.984 0.234 0.966
O 0.735 0.484 0.542
O 0.929 0.841 0.798
O 0.127 0.753 0.570
O 0.533 0.582 0.760
O 0.893 0.034 0.122
O 0.775 0.299 0.216
O 0.948 0.498 0.294
O 0.382 0.172 0.389
O 0.275 0.619 0.050
O 0.054 0.047 0.612
O 0.016 0.767 0.038
O 0.318 0.902 0.630
O 0.070 0.155 0.207
O 0.259 0.514 0.458
O 0.461 0.416 0.239
O 0.872 0.247 0.428
O 0.224 0.701 0.785
O 0.109 0.968 0.879
K has 4 to 8 O at 2.62–3.28 Å (uncounted ones from 3.20); Rb has 5 to 8 O at 2.71–3.27 Å; Nb has 5 O at 1.77–2.08 Å, not counting any longer bonds; Tl has 5 or 8 O at 2.67–3.19 Å.
By those neighbours, the K polyhedra share corners and edges with one another and form isolated groups; the Rb polyhedra share corners and edges with one another and form sheets; the Nb polyhedra share corners with one another and form chains; the Tl polyhedra share corners and edges with one another and form chains. All the bonds between cations and anions together form a three-dimensional network.

A calculation below may use another cell or other axes, or relax the structure again.

## Thermal expansion and heat capacity of polymorph S1401

The phonons here are calculated in the learned interatomic potential that was used for the structure search.

A harmonic crystal doesn't expand. A real one does because its frequencies change with strain, so that straining it can lower the phonons' free energy at the cost of some elastic energy. Two routes are taken. The first expands to first order about the static structure, which gives every direction. The second finds the least of the free energy over several volumes, which also gives the bulk modulus against temperature, but it keeps the static shape of the cell at each volume. Neither includes the change of frequency that the phonons' own amplitudes bring.

### Polymorph S1401

The structure (P1, 60 atoms) was taken from DFT and relaxed again in the learned potential, since phonons need a structure at rest in the forces that are used. Its volume went from 16.512 to 16.469 Å³ per atom, a change of −0.3%, and the furthest that an atom moved within the cell was 0.095 Å. The conventional cell is then a = 9.919, b = 10.064 and c = 10.352 Å, with α = 88.3°, β = 75.6° and γ = 80.8°.

The force constants come from moving each of the 60 atoms of the primitive cell by ±0.02 Å along three axes, in a supercell of 2580 atoms whose shortest repeat is 36.6 Å. On a mesh of 6×6×6 wave vectors, which avoids Γ, the frequencies reach 27.11 THz and average 9.68 THz. As interpolated, the lowest is imaginary, at 0.20i THz, and the 0.01% of the modes that are imaginary or under 0.1 THz are left out of every sum.



The mesh's modes are spread as follows, per atom of the crystal. Each mode is divided among the elements by their shares of its kinetic energy.

| Frequency (THz) | All | O | K | Rb | Nb | Tl |
| --- | --- | --- | --- | --- | --- | --- |
| 0.00 to 0.90 | 0.1093 | 0.0048 | 0.0084 | 0.0280 | 0.0078 | 0.0602 |
| 0.90 to 1.81 | 0.2259 | 0.0232 | 0.0272 | 0.0224 | 0.0363 | 0.1168 |
| 1.81 to 2.71 | 0.1644 | 0.0296 | 0.0120 | 0.0592 | 0.0464 | 0.0171 |
| 2.71 to 3.61 | 0.1864 | 0.0248 | 0.0579 | 0.0652 | 0.0357 | 0.0027 |
| 3.61 to 4.52 | 0.1670 | 0.0363 | 0.0636 | 0.0132 | 0.0524 | 0.0014 |
| 4.52 to 5.42 | 0.1792 | 0.0801 | 0.0154 | 0.0046 | 0.0785 | 0.0006 |
| 5.42 to 6.33 | 0.2264 | 0.1277 | 0.0073 | 0.0033 | 0.0876 | 0.0004 |
| 6.33 to 7.23 | 0.2159 | 0.1599 | 0.0043 | 0.0021 | 0.0494 | 0.0002 |
| 7.23 to 8.13 | 0.1480 | 0.1196 | 0.0017 | 0.0009 | 0.0256 | 0.0001 |
| 8.13 to 9.04 | 0.1455 | 0.1126 | 0.0012 | 0.0006 | 0.0311 | 0.0001 |
| 9.04 to 9.94 | 0.1031 | 0.0837 | 0.0002 | 0.0001 | 0.0191 | 0.0000 |
| 9.94 to 10.84 | 0.0781 | 0.0603 | 0.0002 | 0.0001 | 0.0175 | 0.0000 |
| 10.84 to 11.75 | 0.0738 | 0.0671 | 0.0001 | 0.0000 | 0.0066 | 0.0000 |
| 11.75 to 12.65 | 0.0332 | 0.0273 | 0.0000 | 0.0000 | 0.0058 | 0.0000 |
| 12.65 to 13.56 | 0.1420 | 0.1276 | 0.0001 | 0.0000 | 0.0142 | 0.0000 |
| 13.56 to 14.46 | 0.0747 | 0.0691 | 0.0000 | 0.0000 | 0.0055 | 0.0000 |
| 14.46 to 15.36 | 0.0438 | 0.0401 | 0.0000 | 0.0000 | 0.0036 | 0.0000 |
| 15.36 to 16.27 | 0.0870 | 0.0768 | 0.0000 | 0.0000 | 0.0102 | 0.0000 |
| 16.27 to 17.17 | 0.0664 | 0.0596 | 0.0000 | 0.0000 | 0.0067 | 0.0000 |
| 17.17 to 18.07 | 0.0435 | 0.0385 | 0.0000 | 0.0000 | 0.0050 | 0.0000 |
| 18.07 to 18.98 | 0.0838 | 0.0752 | 0.0000 | 0.0000 | 0.0085 | 0.0000 |
| 18.98 to 19.88 | 0.0236 | 0.0199 | 0.0000 | 0.0000 | 0.0037 | 0.0000 |
| 19.88 to 20.79 | 0.0128 | 0.0109 | 0.0000 | 0.0000 | 0.0019 | 0.0000 |
| 20.79 to 21.69 | 0.0409 | 0.0358 | 0.0000 | 0.0000 | 0.0050 | 0.0000 |
| 21.69 to 22.59 | 0.0613 | 0.0538 | 0.0000 | 0.0000 | 0.0074 | 0.0000 |
| 22.59 to 23.50 | 0.0508 | 0.0449 | 0.0000 | 0.0000 | 0.0058 | 0.0000 |
| 23.50 to 24.40 | 0.0133 | 0.0120 | 0.0000 | 0.0000 | 0.0013 | 0.0000 |
| 24.40 to 25.30 | 0.0485 | 0.0447 | 0.0000 | 0.0000 | 0.0038 | 0.0000 |
| 25.30 to 26.21 | 0.1026 | 0.0920 | 0.0000 | 0.0000 | 0.0106 | 0.0000 |
| 26.21 to 27.11 | 0.0489 | 0.0422 | 0.0000 | 0.0000 | 0.0067 | 0.0000 |

#### Heat capacity and entropy

With x = hν/kT, a mode adds k·x²eˣ/(eˣ − 1)² to the heat capacity, k[x/(eˣ − 1) − ln(1 − e⁻ˣ)] to the entropy, and hν/2 + kT ln(1 − e⁻ˣ) to the free energy. These are averaged over the mesh, and given per atom. The mean square frequency is 146.86 THz², which corresponds to a Debye temperature of (h/k)·√(5⟨ν²⟩/3) = 751 K.

| T (K) | Free energy (meV) | Energy (meV) | Entropy (k) | Cv (k) | Cv (J/(g K)) |
| --- | --- | --- | --- | --- | --- |
| 0 | 60.06 | 60.06 | 0.0000 | 0.0000 | 0.0000 |
| 30 | 59.82 | 60.46 | 0.2457 | 0.3653 | 0.0606 |
| 40 | 59.56 | 60.83 | 0.3700 | 0.5050 | 0.0838 |
| 50 | 59.18 | 61.33 | 0.4976 | 0.6436 | 0.1068 |
| 75 | 57.76 | 63.07 | 0.8217 | 0.9707 | 0.1611 |
| 100 | 55.65 | 65.48 | 1.1405 | 1.2505 | 0.2075 |
| 125 | 52.86 | 68.43 | 1.4453 | 1.4830 | 0.2461 |
| 150 | 49.43 | 71.84 | 1.7334 | 1.6776 | 0.2784 |
| 200 | 40.81 | 79.76 | 2.2601 | 1.9828 | 0.3290 |
| 250 | 30.04 | 88.81 | 2.7279 | 2.2063 | 0.3661 |
| 300 | 17.37 | 98.69 | 3.1455 | 2.3715 | 0.3935 |
| 350 | 3.00 | 109.18 | 3.5207 | 2.4947 | 0.4139 |
| 400 | −12.92 | 120.14 | 3.8602 | 2.5876 | 0.4293 |
| 450 | −30.23 | 131.45 | 4.1693 | 2.6585 | 0.4411 |
| 500 | −48.81 | 143.03 | 4.4523 | 2.7135 | 0.4502 |
| 600 | −89.39 | 166.77 | 4.9545 | 2.7913 | 0.4631 |
| 700 | −134.00 | 191.06 | 5.3888 | 2.8419 | 0.4715 |
| 800 | −182.12 | 215.71 | 5.7707 | 2.8765 | 0.4773 |
| 900 | −233.34 | 240.61 | 6.1110 | 2.9010 | 0.4813 |
| 1000 | −287.34 | 265.69 | 6.4176 | 2.9190 | 0.4843 |

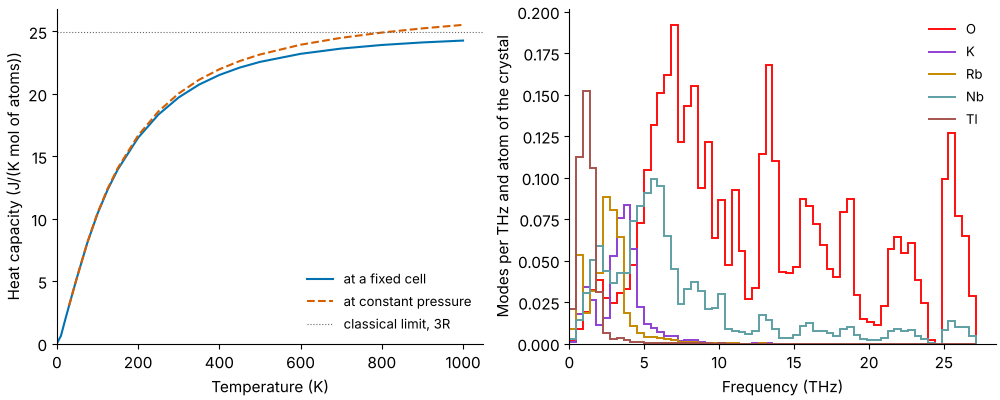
The lattice's heat capacity in S1401 (left), and the density of the phonons from which it comes, divided among the elements by their shares of each mode's kinetic energy (right).

#### Stiffness

The cell was strained by ±0.6% in each of the six Voigt directions, with shears as engineering strains, and its atoms were relaxed each time. x, y and z are the Cartesian axes in which the conventional cell's unit vectors are a = (1.000, 0.000, 0.000), b = (0.160, 0.987, 0.000), c = (0.248, −0.011, 0.969). Stresses are in GPa, and positive in tension.

| Strain | xx | yy | zz | yz | xz | xy | Energy (meV/atom) | Largest shift (Å) |
| --- | --- | --- | --- | --- | --- | --- | --- | --- |
| +xx | 0.494 | 0.282 | 0.203 | 0.055 | 0.044 | −0.025 | 0.154 | 0.027 |
| −xx | −0.519 | −0.299 | −0.210 | −0.062 | −0.047 | 0.027 | 0.158 | 0.036 |
| +yy | 0.283 | 0.582 | 0.189 | 0.131 | −0.025 | 0.023 | 0.182 | 0.038 |
| −yy | −0.300 | −0.617 | −0.198 | −0.134 | 0.022 | −0.025 | 0.192 | 0.034 |
| +zz | 0.205 | 0.191 | 0.466 | 0.085 | −0.035 | −0.011 | 0.149 | 0.042 |
| −zz | −0.211 | −0.196 | −0.508 | −0.090 | 0.030 | 0.010 | 0.158 | 0.032 |
| +yz | 0.059 | 0.134 | 0.088 | 0.134 | −0.025 | 0.000 | 0.044 | 0.015 |
| −yz | −0.059 | −0.131 | −0.088 | −0.134 | 0.026 | 0.000 | 0.044 | 0.017 |
| +xz | 0.046 | −0.023 | −0.033 | −0.025 | 0.108 | 0.043 | 0.036 | 0.017 |
| −xz | −0.045 | 0.023 | 0.031 | 0.026 | −0.108 | −0.042 | 0.036 | 0.020 |
| +xy | −0.028 | 0.021 | −0.014 | 0.000 | 0.042 | 0.147 | 0.049 | 0.027 |
| −xy | 0.024 | −0.028 | 0.008 | 0.000 | −0.043 | −0.151 | 0.049 | 0.026 |

Each column of the stiffness is the difference between two such stresses over 0.012. So C₁₁ = (0.494 − (−0.519))/0.012 = 84.5 GPa. Making the matrix symmetric and giving it the relaxed structure's symmetry changes no entry by more than 0.2 GPa.

| C (GPa) | xx | yy | zz | yz | xz | xy |
| --- | --- | --- | --- | --- | --- | --- |
| xx | 84.5 | 48.5 | 34.5 | 9.8 | 7.5 | −4.4 |
| yy | 48.5 | 99.9 | 32.2 | 22.1 | −3.9 | 4.0 |
| zz | 34.5 | 32.2 | 81.1 | 14.6 | −5.3 | −1.8 |
| yz | 9.8 | 22.1 | 14.6 | 22.3 | −4.3 | 0.0 |
| xz | 7.5 | −3.9 | −5.3 | −4.3 | 18.0 | 7.0 |
| xy | −4.4 | 4.0 | −1.8 | 0.0 | 7.0 | 24.8 |

Its least eigenvalue is 9.7 GPa, so it resists every strain. Its inverse is the compliance S, and one over the sum of S's upper left nine entries is the static bulk modulus under even pressure, 43.2 GPa.

#### Grüneisen parameters

The force constants were calculated again in each of the twelve strained cells. A mode with eigenvector e and angular frequency ω then has γᵢ = −⟨e|∂D/∂εᵢ|e⟩/(2ω²) = −∂ln ω/∂εᵢ, where D is the dynamical matrix, and its volume parameter is the mean of γ along x, y and z. The optical modes at Γ are these. Modes within 0.005 THz share their mean. No separate long-range electric term is added to the phonons, so the splitting of longitudinal from transverse optical modes is missing at Γ and rough near it.

| Mode | THz | Mostly | γ xx | γ yy | γ zz | γ volume |
| --- | --- | --- | --- | --- | --- | --- |
| 4 | 0.41 | Tl 46% | 8.26 | −7.07 | 4.84 | 2.01 |
| 5 | 0.52 | Tl 85% | −5.91 | 3.26 | 7.53 | 1.63 |
| 6 | 0.61 | Tl 62% | −0.30 | −1.15 | 1.81 | 0.12 |
| 7 | 0.68 | Rb 77% | 0.24 | −8.81 | −5.14 | −4.57 |
| 8 | 0.81 | Tl 69% | 4.84 | 1.11 | 3.26 | 3.07 |
| 9 | 0.91 | Tl 73% | 4.07 | 4.34 | 3.37 | 3.93 |
| 10 | 1.02 | Tl 66% | 4.89 | 2.42 | 3.64 | 3.65 |
| 11 | 1.06 | Tl 69% | 3.75 | 0.66 | 4.88 | 3.10 |
| 12 | 1.16 | Tl 72% | 4.97 | 3.94 | 4.98 | 4.63 |
| 13 | 1.20 | Tl 50% | 6.96 | 3.48 | 0.64 | 3.70 |
| 14 | 1.32 | Tl 88% | 4.28 | 5.62 | 3.79 | 4.56 |
| 15 | 1.38 | Tl 77% | 2.92 | 5.04 | 4.21 | 4.06 |
| 16 | 1.44 | Tl 64% | 2.59 | 0.70 | 2.26 | 1.85 |
| 17 | 1.50 | Tl 33% | 2.64 | 0.81 | 1.95 | 1.80 |
| 18 | 1.55 | Tl 51% | 3.59 | −0.21 | 0.49 | 1.29 |
| 19 | 1.62 | Tl 44% | 1.50 | 2.74 | 4.27 | 2.84 |
| 20 | 1.66 | Nb 27% | 2.00 | 0.78 | 1.32 | 1.37 |
| 21 | 1.87 | Nb 42% | 2.21 | 0.73 | 1.43 | 1.46 |
| 22 | 1.98 | Tl 35% | 2.33 | 1.04 | 2.29 | 1.89 |
| 23 | 2.01 | Nb 48% | 4.06 | 0.66 | 1.61 | 2.11 |
| 24 | 2.09 | Tl 27% | 2.25 | 1.11 | 2.50 | 1.95 |
| 25 | 2.19 | Rb 50% | 3.57 | 0.27 | 2.94 | 2.26 |
| 26 | 2.28 | Rb 64% | 1.85 | 0.73 | 0.92 | 1.17 |
| 27 | 2.38 | Rb 59% | 2.13 | 2.14 | 1.08 | 1.78 |
| 28 | 2.50 | Rb 37% | 1.78 | 1.62 | 0.82 | 1.41 |
| 29 | 2.58 | Rb 45% | 1.18 | 1.62 | 2.88 | 1.89 |
| 30 | 2.63 | Rb 36% | 1.66 | 1.97 | 0.97 | 1.53 |
| 31 | 2.73 | Rb 58% | 0.65 | 1.19 | 3.88 | 1.91 |
| 32 | 2.82 | Rb 37% | 2.50 | 2.39 | 0.88 | 1.92 |
| 33 | 2.93 | Rb 40% | 1.90 | 2.12 | 2.09 | 2.03 |
| 34 | 3.07 | Rb 36% | 1.71 | 1.77 | 4.18 | 2.55 |
| 35 | 3.14 | Rb 46% | 2.50 | 2.62 | 2.68 | 2.60 |
| 36 | 3.17 | K 64% | 3.03 | 2.94 | 2.58 | 2.85 |
| 37 | 3.23 | Rb 60% | 2.23 | 1.30 | 1.48 | 1.67 |
| 38 | 3.33 | Rb 57% | 1.69 | 1.83 | 1.03 | 1.52 |
| 39 | 3.44 | K 55% | 3.35 | 2.60 | 2.23 | 2.73 |
| 40 | 3.58 | K 47% | 0.74 | 2.33 | 4.68 | 2.58 |
| 41 | 3.61 | K 69% | 1.60 | 1.76 | 2.39 | 1.92 |
| 42 | 3.69 | K 33% | 1.83 | 2.30 | 0.85 | 1.66 |
| 43 | 3.71 | K 32% | 1.54 | 1.95 | 1.73 | 1.74 |
| 44 | 3.79 | K 50% | 2.23 | 1.83 | 3.35 | 2.47 |
| 45 | 3.91 | K 42% | 1.61 | 2.23 | 2.09 | 1.97 |
| 46 | 3.99 | Nb 55% | 1.81 | 1.12 | 1.47 | 1.47 |
| 47 | 4.10 | K 46% | 2.10 | 3.01 | 0.97 | 2.03 |
| 48 | 4.16 | K 44% | 2.46 | 2.74 | 1.02 | 2.07 |
| 49 | 4.20 | K 43% | 1.36 | 1.63 | 0.75 | 1.25 |
| 50 | 4.33 | Nb 36% | 1.99 | 2.66 | 1.32 | 1.99 |
| 51 | 4.52 | Nb 42% | 2.09 | 1.76 | 0.91 | 1.59 |
| 52 | 4.57 | Nb 52% | 1.54 | 2.15 | 1.08 | 1.59 |
| 53 | 4.60 | Nb 35% | 2.62 | 2.53 | 0.72 | 1.95 |
| 54 | 4.75 | O 38% | 2.17 | 1.37 | 0.32 | 1.29 |
| 55 | 4.77 | O 54% | 1.32 | 1.04 | 0.89 | 1.09 |
| 56 | 4.93 | Nb 54% | 1.26 | 1.17 | 1.05 | 1.16 |
| 57 | 5.05 | Nb 62% | 1.30 | 1.05 | 1.22 | 1.19 |
| 58 | 5.08 | O 52% | 2.06 | 1.40 | 1.23 | 1.56 |
| 59 | 5.14 | Nb 48% | 0.97 | 1.02 | 1.40 | 1.13 |
| 60 | 5.19 | O 49% | 0.92 | 1.44 | 1.20 | 1.19 |
| 61 | 5.37 | O 60% | 1.49 | 1.06 | 1.07 | 1.21 |
| 62 | 5.41 | O 52% | 0.87 | 0.67 | 0.48 | 0.67 |
| 63 | 5.46 | O 72% | 1.20 | 0.60 | 0.63 | 0.81 |
| 64 | 5.52 | Nb 49% | 1.16 | 1.00 | 0.72 | 0.96 |
| 65 | 5.60 | Nb 51% | 0.91 | 0.97 | 0.82 | 0.90 |
| 66 | 5.65 | O 53% | 1.18 | 1.14 | 0.89 | 1.07 |
| 67 | 5.70 | O 53% | 1.13 | 1.18 | 0.98 | 1.10 |
| 68 | 5.79 | Nb 50% | 0.94 | 1.30 | 0.86 | 1.03 |
| 69 | 5.84 | O 60% | 0.97 | 0.59 | 0.97 | 0.85 |
| 70 | 5.91 | O 59% | 1.30 | 0.76 | 1.08 | 1.05 |
| 71 | 5.99 | O 56% | 1.20 | 0.76 | 1.25 | 1.07 |
| 72 | 6.02 | O 57% | 1.01 | 0.73 | 0.96 | 0.90 |
| 73 | 6.13 | O 56% | 1.04 | 0.86 | 0.46 | 0.79 |
| 74 | 6.15 | O 53% | 0.74 | 0.96 | 0.99 | 0.90 |
| 75 | 6.29 | O 67% | 0.93 | 0.55 | 0.80 | 0.76 |
| 76 | 6.42 | O 67% | 0.90 | 1.02 | 0.53 | 0.82 |
| 77 | 6.43 | O 58% | 0.81 | 1.08 | 0.53 | 0.80 |
| 78 | 6.47 | O 75% | 0.72 | 0.43 | 0.51 | 0.55 |
| 79 | 6.49 | O 73% | 0.88 | 0.42 | 1.06 | 0.79 |
| 80 | 6.61 | O 73% | 0.85 | 0.88 | 0.74 | 0.82 |
| 81 | 6.67 | O 77% | 1.18 | 1.20 | 1.08 | 1.15 |
| 82 | 6.72 | O 77% | 0.88 | 0.49 | 0.58 | 0.65 |
| 83 | 6.75 | O 73% | 0.96 | 0.81 | 0.79 | 0.85 |
| 84 | 6.83 | O 78% | 1.17 | 0.97 | 0.92 | 1.02 |
| 85 | 6.89 | O 78% | 1.44 | 0.68 | 0.83 | 0.98 |
| 86 | 6.94 | O 81% | 1.08 | 0.64 | 0.46 | 0.73 |
| 87 | 7.05 | O 77% | 0.95 | 0.36 | 0.61 | 0.64 |
| 88 | 7.18 | O 81% | 0.94 | 0.54 | 0.75 | 0.74 |
| 89 | 7.21 | O 85% | 0.74 | 0.48 | 0.79 | 0.67 |
| 90 | 7.34 | O 76% | 0.91 | 0.76 | 0.66 | 0.78 |
| 91 | 7.45 | O 76% | 0.68 | 0.77 | 0.56 | 0.67 |
| 92 | 7.51 | O 83% | 0.64 | 0.96 | 0.71 | 0.77 |
| 93 | 7.59 | O 79% | 0.60 | 1.36 | 0.88 | 0.95 |
| 94 | 7.72 | O 75% | 0.71 | 0.78 | 0.73 | 0.74 |
| 95 | 7.82 | O 72% | 0.80 | 0.89 | 0.44 | 0.71 |
| 96 | 7.96 | O 83% | 0.61 | 0.93 | 0.68 | 0.74 |
| 97 | 8.02 | O 75% | 0.70 | 0.42 | 0.53 | 0.55 |
| 98 | 8.17 | O 85% | 0.52 | 0.01 | 0.27 | 0.27 |
| 99 | 8.22 | O 86% | 0.79 | 0.12 | 0.42 | 0.44 |
| 100 | 8.25 | O 84% | 0.83 | 0.09 | 0.67 | 0.53 |
| 101 | 8.38 | O 82% | 0.47 | 0.08 | 0.27 | 0.27 |
| 102 | 8.44 | O 81% | 0.88 | 0.16 | 0.51 | 0.52 |
| 103 | 8.47 | O 81% | 0.29 | 0.07 | 0.26 | 0.21 |
| 104 | 8.51 | O 83% | 0.84 | 0.21 | 0.43 | 0.49 |
| 105 | 8.59 | O 80% | 0.85 | 0.32 | 0.42 | 0.53 |
| 106 | 8.80 | Nb 52% | 0.54 | 0.54 | 0.63 | 0.57 |
| 107 | 9.08 | O 82% | 0.41 | 0.27 | 0.53 | 0.41 |
| 108 | 9.16 | O 81% | 0.42 | 0.32 | 0.58 | 0.44 |
| 109 | 9.39 | O 88% | 0.56 | 0.23 | 0.33 | 0.37 |
| 110 | 9.49 | O 96% | 0.62 | 0.00 | 0.30 | 0.31 |
| 111 | 9.55 | O 90% | 0.64 | 0.39 | 0.40 | 0.48 |
| 112 | 9.78 | O 56% | 0.46 | 0.29 | 0.54 | 0.43 |
| 113 | 9.87 | O 56% | 0.41 | 0.42 | 0.46 | 0.43 |
| 114 | 10.18 | O 78% | 0.25 | 0.17 | 0.28 | 0.23 |
| 115 | 10.28 | O 84% | 0.24 | 0.07 | 0.21 | 0.17 |
| 116 | 10.36 | O 80% | 0.23 | 0.30 | 0.21 | 0.25 |
| 117 | 10.45 | O 83% | 0.06 | 0.48 | 0.28 | 0.28 |
| 118 | 10.96 | O 93% | 0.22 | 0.74 | 0.27 | 0.41 |
| 119 | 11.07 | O 93% | 0.34 | 0.92 | 0.22 | 0.49 |
| 120 | 11.23 | O 91% | 0.48 | 0.26 | 0.31 | 0.35 |
| 121 | 11.67 | O 89% | 0.41 | 0.65 | 0.32 | 0.46 |
| 122 | 11.98 | O 84% | 0.34 | 0.30 | 0.13 | 0.26 |
| 123 | 12.03 | O 84% | 0.34 | 0.23 | 0.15 | 0.24 |
| 124 | 12.47 | O 84% | 0.37 | 0.23 | 0.19 | 0.27 |
| 125 | 12.87 | O 84% | 0.36 | 0.24 | 0.24 | 0.28 |
| 126 | 12.98 | O 89% | 0.29 | 0.58 | 0.26 | 0.38 |
| 127 | 13.11 | O 93% | 0.34 | 0.83 | 0.37 | 0.51 |
| 128 | 13.14 | O 92% | 0.19 | 0.93 | 0.33 | 0.48 |
| 129 | 13.21 | O 94% | 0.36 | 0.88 | 0.41 | 0.55 |
| 130 | 13.28 | O 90% | 0.45 | 0.91 | 0.33 | 0.56 |
| 131 | 13.35 | O 90% | 0.33 | 0.90 | 0.60 | 0.61 |
| 132 | 13.43 | O 90% | 0.33 | 1.13 | 0.42 | 0.63 |
| 133 | 13.74 | O 91% | 0.47 | 0.63 | 0.41 | 0.50 |
| 134 | 13.91 | O 93% | 0.48 | 0.62 | 0.58 | 0.56 |
| 135 | 13.95 | O 93% | 0.42 | 0.66 | 0.59 | 0.55 |
| 136 | 14.31 | O 93% | 0.57 | 0.70 | 0.50 | 0.59 |
| 137 | 14.38 | O 94% | 0.54 | 0.60 | 0.70 | 0.61 |
| 138 | 14.77 | O 93% | 0.62 | 0.60 | 0.47 | 0.57 |
| 139 | 15.19 | O 85% | 0.50 | 0.47 | 0.35 | 0.44 |
| 140 | 15.50 | O 90% | 0.58 | 0.55 | 0.58 | 0.57 |
| 141 | 15.62 | O 91% | 0.55 | 0.49 | 0.31 | 0.45 |
| 142 | 15.74 | O 89% | 0.47 | 0.59 | 0.31 | 0.46 |
| 143 | 15.86 | O 88% | 0.46 | 0.59 | 0.53 | 0.53 |
| 144 | 16.03 | O 84% | 0.52 | 0.59 | 0.31 | 0.47 |
| 145 | 16.16 | O 89% | 0.62 | 0.76 | 0.34 | 0.57 |
| 146 | 16.51 | O 93% | 0.50 | 0.78 | 0.49 | 0.59 |
| 147 | 16.68 | O 91% | 0.60 | 0.54 | 0.34 | 0.49 |
| 148 | 16.84 | O 91% | 0.48 | 0.82 | 0.53 | 0.61 |
| 149 | 17.15 | O 85% | 0.61 | 0.53 | 0.71 | 0.62 |
| 150 | 17.58 | O 86% | 0.54 | 0.51 | 0.80 | 0.62 |
| 151 | 18.00 | O 90% | 0.59 | 0.49 | 0.49 | 0.52 |
| 152 | 18.15 | O 90% | 0.54 | 0.52 | 0.60 | 0.55 |
| 153 | 18.26 | O 92% | 0.62 | 0.63 | 0.71 | 0.66 |
| 154 | 18.46 | O 89% | 0.53 | 0.56 | 0.57 | 0.55 |
| 155 | 18.66 | O 89% | 0.58 | 0.61 | 0.75 | 0.65 |
| 156 | 18.87 | O 94% | 0.39 | 0.81 | 1.05 | 0.75 |
| 157 | 19.04 | O 81% | 0.55 | 0.44 | 0.58 | 0.52 |
| 158 | 20.39 | O 86% | 0.37 | 0.49 | 0.44 | 0.43 |
| 159 | 20.68 | O 85% | 0.31 | 0.43 | 0.53 | 0.42 |
| 160 | 21.32 | O 89% | 0.26 | 0.55 | 0.49 | 0.43 |
| 161 | 21.59 | O 87% | 0.22 | 0.55 | 0.40 | 0.39 |
| 162 | 21.70 | O 86% | 0.27 | 0.39 | 0.36 | 0.34 |
| 163 | 21.91 | O 89% | 0.35 | 0.43 | 0.34 | 0.37 |
| 164 | 22.40 | O 89% | 0.33 | 0.44 | 0.50 | 0.42 |
| 165 | 22.46 | O 90% | 0.32 | 0.37 | 0.47 | 0.39 |
| 166 | 22.81 | O 88% | 0.28 | 0.29 | 0.34 | 0.31 |
| 167 | 22.83 | O 88% | 0.29 | 0.32 | 0.37 | 0.33 |
| 168 | 23.15 | O 87% | 0.30 | 0.38 | 0.32 | 0.33 |
| 169 | 24.89 | O 93% | 0.28 | 0.25 | 0.28 | 0.27 |
| 170 | 25.09 | O 93% | 0.28 | 0.37 | 0.27 | 0.31 |
| 171 | 25.21 | O 92% | 0.32 | 0.40 | 0.26 | 0.33 |
| 172 | 25.26 | O 93% | 0.38 | 0.21 | 0.22 | 0.27 |
| 173 | 25.42 | O 90% | 0.37 | 0.34 | 0.19 | 0.30 |
| 174 | 25.54 | O 91% | 0.33 | 0.24 | 0.24 | 0.27 |
| 175 | 25.56 | O 91% | 0.30 | 0.28 | 0.25 | 0.28 |
| 176 | 25.89 | O 90% | 0.29 | 0.30 | 0.24 | 0.28 |
| 177 | 26.02 | O 89% | 0.35 | 0.31 | 0.24 | 0.30 |
| 178 | 26.31 | O 87% | 0.30 | 0.36 | 0.23 | 0.30 |
| 179 | 26.36 | O 86% | 0.34 | 0.20 | 0.20 | 0.25 |
| 180 | 26.71 | O 86% | 0.30 | 0.38 | 0.26 | 0.31 |

Over the whole mesh, with the branches numbered by frequency at each wave vector:

| Branch | Range (THz) | Mean γ | Its standard deviation | Heat capacity at 300 K (k) | Mostly |
| --- | --- | --- | --- | --- | --- |
| 1 | 0.20i to 0.49 | 0.81 | 2.19 | 0.990 | Tl 62% |
| 2 | 0.12 to 0.51 | 1.34 | 1.45 | 1.000 | Tl 75% |
| 3 | 0.43 to 0.61 | −0.19 | 1.57 | 0.999 | Tl 57% |
| 4 | 0.48 to 0.67 | −2.44 | 2.26 | 0.999 | Rb 61% |
| 5 | 0.53 to 0.84 | 1.29 | 1.92 | 0.999 | Tl 49% |
| 6 | 0.62 to 0.91 | 2.62 | 2.09 | 0.999 | Tl 59% |
| 7 | 0.67 to 0.98 | 2.79 | 1.60 | 0.998 | Tl 63% |
| 8 | 0.81 to 1.05 | 3.46 | 1.08 | 0.998 | Tl 65% |
| 9 | 0.91 to 1.16 | 3.42 | 0.97 | 0.998 | Tl 65% |
| 10 | 0.99 to 1.20 | 3.08 | 0.74 | 0.997 | Tl 60% |
| 11 | 1.06 to 1.26 | 3.13 | 1.00 | 0.997 | Tl 58% |
| 12 | 1.13 to 1.31 | 2.80 | 0.83 | 0.997 | Tl 53% |
| 13 | 1.21 to 1.38 | 2.76 | 0.62 | 0.996 | Tl 58% |
| 14 | 1.27 to 1.42 | 2.71 | 0.70 | 0.996 | Tl 57% |
| 15 | 1.34 to 1.52 | 2.46 | 0.57 | 0.996 | Tl 53% |
| 16 | 1.41 to 1.56 | 2.39 | 0.54 | 0.995 | Tl 52% |
| 17 | 1.47 to 1.64 | 2.17 | 0.48 | 0.995 | Tl 45% |
| 18 | 1.53 to 1.68 | 2.14 | 0.45 | 0.994 | Tl 39% |
| 19 | 1.60 to 1.78 | 1.96 | 0.34 | 0.994 | Tl 35% |
| 20 | 1.66 to 1.83 | 1.85 | 0.40 | 0.993 | Tl 29% |
| 21 | 1.76 to 1.97 | 1.72 | 0.35 | 0.993 | Nb 32% |
| 22 | 1.85 to 2.09 | 1.85 | 0.32 | 0.992 | Nb 35% |
| 23 | 1.93 to 2.13 | 1.74 | 0.26 | 0.991 | Nb 33% |
| 24 | 2.03 to 2.22 | 1.71 | 0.25 | 0.990 | Nb 32% |
| 25 | 2.13 to 2.29 | 1.73 | 0.23 | 0.990 | Rb 35% |
| 26 | 2.21 to 2.39 | 1.69 | 0.28 | 0.989 | Rb 39% |
| 27 | 2.30 to 2.50 | 1.84 | 0.21 | 0.988 | Rb 53% |
| 28 | 2.41 to 2.54 | 1.92 | 0.22 | 0.987 | Rb 52% |
| 29 | 2.46 to 2.63 | 2.03 | 0.22 | 0.986 | Rb 50% |
| 30 | 2.59 to 2.74 | 2.06 | 0.26 | 0.985 | Rb 48% |
| 31 | 2.67 to 2.85 | 2.03 | 0.20 | 0.984 | Rb 50% |
| 32 | 2.76 to 2.92 | 2.05 | 0.16 | 0.983 | Rb 47% |
| 33 | 2.83 to 2.99 | 1.98 | 0.27 | 0.982 | Rb 42% |
| 34 | 2.95 to 3.11 | 2.36 | 0.33 | 0.981 | K 41% |
| 35 | 3.00 to 3.16 | 2.40 | 0.37 | 0.980 | K 41% |
| 36 | 3.09 to 3.26 | 1.92 | 0.30 | 0.979 | Rb 38% |
| 37 | 3.19 to 3.32 | 1.82 | 0.18 | 0.978 | Rb 47% |
| 38 | 3.28 to 3.40 | 1.89 | 0.22 | 0.976 | Rb 36% |
| 39 | 3.36 to 3.49 | 2.24 | 0.19 | 0.975 | K 42% |
| 40 | 3.44 to 3.60 | 2.25 | 0.21 | 0.974 | K 46% |
| 41 | 3.51 to 3.64 | 2.22 | 0.18 | 0.973 | K 47% |
| 42 | 3.58 to 3.70 | 2.13 | 0.20 | 0.972 | K 41% |
| 43 | 3.65 to 3.77 | 2.15 | 0.26 | 0.971 | K 47% |
| 44 | 3.75 to 3.87 | 2.02 | 0.28 | 0.970 | K 48% |
| 45 | 3.88 to 4.00 | 1.90 | 0.21 | 0.968 | K 51% |
| 46 | 3.95 to 4.09 | 1.97 | 0.19 | 0.966 | K 46% |
| 47 | 4.04 to 4.19 | 1.69 | 0.17 | 0.965 | K 36% |
| 48 | 4.13 to 4.27 | 1.69 | 0.21 | 0.963 | Nb 36% |
| 49 | 4.21 to 4.40 | 1.82 | 0.27 | 0.962 | Nb 36% |
| 50 | 4.25 to 4.45 | 1.64 | 0.29 | 0.960 | Nb 40% |
| 51 | 4.33 to 4.54 | 1.55 | 0.19 | 0.959 | Nb 47% |
| 52 | 4.42 to 4.62 | 1.49 | 0.27 | 0.957 | Nb 46% |
| 53 | 4.54 to 4.72 | 1.32 | 0.23 | 0.955 | Nb 50% |
| 54 | 4.67 to 4.80 | 1.19 | 0.13 | 0.954 | Nb 44% |
| 55 | 4.72 to 4.91 | 1.12 | 0.11 | 0.952 | O 48% |
| 56 | 4.83 to 4.96 | 1.16 | 0.09 | 0.950 | O 46% |
| 57 | 4.93 to 5.05 | 1.24 | 0.12 | 0.948 | O 46% |
| 58 | 5.01 to 5.16 | 1.23 | 0.14 | 0.947 | O 47% |
| 59 | 5.07 to 5.21 | 1.27 | 0.15 | 0.945 | O 48% |
| 60 | 5.16 to 5.32 | 1.21 | 0.13 | 0.944 | O 50% |
| 61 | 5.26 to 5.41 | 1.08 | 0.13 | 0.942 | O 53% |
| 62 | 5.33 to 5.47 | 1.09 | 0.15 | 0.940 | O 51% |
| 63 | 5.36 to 5.53 | 1.09 | 0.14 | 0.939 | O 53% |
| 64 | 5.45 to 5.57 | 1.04 | 0.16 | 0.938 | O 53% |
| 65 | 5.50 to 5.65 | 1.04 | 0.12 | 0.936 | O 53% |
| 66 | 5.55 to 5.70 | 1.06 | 0.11 | 0.935 | O 54% |
| 67 | 5.67 to 5.76 | 0.88 | 0.13 | 0.933 | O 54% |
| 68 | 5.76 to 5.85 | 0.88 | 0.10 | 0.931 | O 54% |
| 69 | 5.80 to 5.93 | 0.92 | 0.10 | 0.930 | O 56% |
| 70 | 5.85 to 5.97 | 0.92 | 0.09 | 0.928 | O 57% |
| 71 | 5.94 to 6.04 | 0.95 | 0.10 | 0.927 | O 58% |
| 72 | 5.99 to 6.11 | 0.92 | 0.10 | 0.926 | O 58% |
| 73 | 6.04 to 6.17 | 0.89 | 0.07 | 0.924 | O 59% |
| 74 | 6.08 to 6.22 | 0.88 | 0.08 | 0.923 | O 60% |
| 75 | 6.20 to 6.32 | 0.84 | 0.09 | 0.921 | O 62% |
| 76 | 6.26 to 6.43 | 0.79 | 0.08 | 0.919 | O 62% |
| 77 | 6.32 to 6.44 | 0.76 | 0.06 | 0.917 | O 63% |
| 78 | 6.39 to 6.50 | 0.81 | 0.07 | 0.916 | O 65% |
| 79 | 6.45 to 6.59 | 0.79 | 0.07 | 0.914 | O 70% |
| 80 | 6.55 to 6.67 | 0.82 | 0.09 | 0.912 | O 73% |
| 81 | 6.63 to 6.73 | 0.84 | 0.11 | 0.910 | O 74% |
| 82 | 6.70 to 6.82 | 0.78 | 0.11 | 0.908 | O 73% |
| 83 | 6.77 to 6.88 | 0.93 | 0.09 | 0.906 | O 76% |
| 84 | 6.83 to 6.93 | 0.89 | 0.10 | 0.905 | O 77% |
| 85 | 6.88 to 6.99 | 0.86 | 0.11 | 0.903 | O 78% |
| 86 | 6.95 to 7.05 | 0.77 | 0.08 | 0.902 | O 79% |
| 87 | 7.01 to 7.11 | 0.76 | 0.08 | 0.900 | O 80% |
| 88 | 7.09 to 7.21 | 0.77 | 0.07 | 0.898 | O 81% |
| 89 | 7.19 to 7.28 | 0.85 | 0.07 | 0.895 | O 83% |
| 90 | 7.29 to 7.47 | 0.79 | 0.06 | 0.892 | O 82% |
| 91 | 7.40 to 7.58 | 0.68 | 0.08 | 0.888 | O 82% |
| 92 | 7.47 to 7.68 | 0.71 | 0.06 | 0.886 | O 82% |
| 93 | 7.57 to 7.79 | 0.71 | 0.10 | 0.883 | O 80% |
| 94 | 7.72 to 7.88 | 0.65 | 0.05 | 0.880 | O 78% |
| 95 | 7.80 to 7.98 | 0.69 | 0.07 | 0.877 | O 75% |
| 96 | 7.90 to 8.05 | 0.64 | 0.06 | 0.875 | O 81% |
| 97 | 7.97 to 8.11 | 0.58 | 0.07 | 0.873 | O 84% |
| 98 | 8.08 to 8.26 | 0.50 | 0.07 | 0.869 | O 84% |
| 99 | 8.18 to 8.32 | 0.47 | 0.09 | 0.867 | O 81% |
| 100 | 8.26 to 8.40 | 0.48 | 0.07 | 0.864 | O 81% |
| 101 | 8.33 to 8.51 | 0.38 | 0.08 | 0.861 | O 76% |
| 102 | 8.42 to 8.59 | 0.35 | 0.06 | 0.859 | O 77% |
| 103 | 8.48 to 8.64 | 0.38 | 0.09 | 0.857 | O 77% |
| 104 | 8.54 to 8.72 | 0.47 | 0.05 | 0.854 | O 75% |
| 105 | 8.63 to 8.91 | 0.47 | 0.07 | 0.851 | O 74% |
| 106 | 8.74 to 9.03 | 0.46 | 0.09 | 0.847 | O 73% |
| 107 | 8.98 to 9.26 | 0.49 | 0.08 | 0.840 | O 79% |
| 108 | 9.17 to 9.37 | 0.36 | 0.09 | 0.836 | O 85% |
| 109 | 9.26 to 9.47 | 0.36 | 0.05 | 0.833 | O 90% |
| 110 | 9.31 to 9.61 | 0.41 | 0.11 | 0.830 | O 85% |
| 111 | 9.45 to 9.77 | 0.45 | 0.11 | 0.826 | O 79% |
| 112 | 9.60 to 10.04 | 0.40 | 0.10 | 0.820 | O 76% |
| 113 | 9.81 to 10.10 | 0.30 | 0.06 | 0.812 | O 59% |
| 114 | 10.12 to 10.27 | 0.27 | 0.04 | 0.804 | O 77% |
| 115 | 10.22 to 10.39 | 0.28 | 0.04 | 0.801 | O 78% |
| 116 | 10.29 to 10.56 | 0.31 | 0.05 | 0.798 | O 81% |
| 117 | 10.34 to 10.94 | 0.31 | 0.05 | 0.792 | O 85% |
| 118 | 10.90 to 11.03 | 0.40 | 0.02 | 0.778 | O 94% |
| 119 | 11.07 to 11.29 | 0.43 | 0.04 | 0.771 | O 91% |
| 120 | 11.20 to 11.47 | 0.38 | 0.03 | 0.768 | O 91% |
| 121 | 11.38 to 11.67 | 0.43 | 0.03 | 0.758 | O 90% |
| 122 | 11.52 to 12.13 | 0.28 | 0.03 | 0.748 | O 84% |
| 123 | 12.07 to 12.40 | 0.23 | 0.01 | 0.733 | O 81% |
| 124 | 12.49 to 12.76 | 0.25 | 0.02 | 0.718 | O 84% |
| 125 | 12.73 to 12.88 | 0.26 | 0.01 | 0.713 | O 84% |
| 126 | 12.82 to 13.04 | 0.33 | 0.02 | 0.709 | O 86% |
| 127 | 13.02 to 13.12 | 0.53 | 0.01 | 0.703 | O 93% |
| 128 | 13.09 to 13.17 | 0.52 | 0.01 | 0.701 | O 93% |
| 129 | 13.20 to 13.27 | 0.54 | 0.02 | 0.697 | O 92% |
| 130 | 13.27 to 13.39 | 0.59 | 0.03 | 0.694 | O 92% |
| 131 | 13.35 to 13.49 | 0.59 | 0.02 | 0.691 | O 92% |
| 132 | 13.42 to 13.72 | 0.60 | 0.02 | 0.688 | O 92% |
| 133 | 13.68 to 13.79 | 0.50 | 0.02 | 0.679 | O 91% |
| 134 | 13.82 to 13.90 | 0.57 | 0.01 | 0.674 | O 93% |
| 135 | 13.91 to 14.00 | 0.56 | 0.01 | 0.671 | O 93% |
| 136 | 13.99 to 14.27 | 0.60 | 0.01 | 0.666 | O 93% |
| 137 | 14.30 to 14.79 | 0.59 | 0.02 | 0.649 | O 93% |
| 138 | 14.78 to 15.13 | 0.54 | 0.04 | 0.636 | O 93% |
| 139 | 15.14 to 15.33 | 0.45 | 0.03 | 0.624 | O 89% |
| 140 | 15.50 to 15.62 | 0.45 | 0.05 | 0.611 | O 90% |
| 141 | 15.59 to 15.75 | 0.46 | 0.04 | 0.607 | O 90% |
| 142 | 15.71 to 15.89 | 0.48 | 0.03 | 0.603 | O 87% |
| 143 | 15.87 to 16.08 | 0.49 | 0.04 | 0.596 | O 86% |
| 144 | 15.96 to 16.27 | 0.55 | 0.04 | 0.591 | O 88% |
| 145 | 16.15 to 16.49 | 0.59 | 0.04 | 0.583 | O 89% |
| 146 | 16.44 to 16.65 | 0.59 | 0.03 | 0.575 | O 91% |
| 147 | 16.66 to 16.94 | 0.58 | 0.05 | 0.567 | O 90% |
| 148 | 16.83 to 17.08 | 0.60 | 0.02 | 0.562 | O 89% |
| 149 | 17.07 to 17.49 | 0.61 | 0.03 | 0.550 | O 87% |
| 150 | 17.28 to 17.92 | 0.60 | 0.03 | 0.538 | O 89% |
| 151 | 17.83 to 18.15 | 0.55 | 0.03 | 0.523 | O 90% |
| 152 | 18.09 to 18.35 | 0.58 | 0.02 | 0.516 | O 90% |
| 153 | 18.27 to 18.53 | 0.61 | 0.03 | 0.509 | O 89% |
| 154 | 18.48 to 18.66 | 0.61 | 0.05 | 0.503 | O 90% |
| 155 | 18.61 to 18.85 | 0.65 | 0.06 | 0.497 | O 89% |
| 156 | 18.83 to 19.15 | 0.66 | 0.09 | 0.491 | O 89% |
| 157 | 18.95 to 20.06 | 0.51 | 0.04 | 0.478 | O 84% |
| 158 | 19.43 to 21.23 | 0.45 | 0.03 | 0.448 | O 85% |
| 159 | 20.58 to 21.47 | 0.42 | 0.01 | 0.418 | O 87% |
| 160 | 21.20 to 21.67 | 0.40 | 0.03 | 0.407 | O 88% |
| 161 | 21.50 to 21.91 | 0.40 | 0.04 | 0.399 | O 88% |
| 162 | 21.76 to 22.09 | 0.38 | 0.03 | 0.392 | O 88% |
| 163 | 21.92 to 22.29 | 0.36 | 0.02 | 0.385 | O 88% |
| 164 | 22.14 to 22.63 | 0.35 | 0.03 | 0.378 | O 88% |
| 165 | 22.42 to 22.91 | 0.34 | 0.03 | 0.368 | O 88% |
| 166 | 22.71 to 23.09 | 0.34 | 0.02 | 0.362 | O 88% |
| 167 | 22.87 to 23.63 | 0.34 | 0.02 | 0.353 | O 89% |
| 168 | 23.12 to 24.11 | 0.35 | 0.02 | 0.341 | O 90% |
| 169 | 24.91 to 25.15 | 0.27 | 0.04 | 0.303 | O 92% |
| 170 | 25.05 to 25.20 | 0.30 | 0.01 | 0.301 | O 93% |
| 171 | 25.19 to 25.33 | 0.28 | 0.02 | 0.297 | O 92% |
| 172 | 25.26 to 25.47 | 0.31 | 0.02 | 0.295 | O 91% |
| 173 | 25.40 to 25.58 | 0.29 | 0.02 | 0.292 | O 90% |
| 174 | 25.51 to 25.71 | 0.28 | 0.02 | 0.288 | O 90% |
| 175 | 25.56 to 25.85 | 0.28 | 0.02 | 0.286 | O 90% |
| 176 | 25.77 to 26.01 | 0.29 | 0.01 | 0.282 | O 89% |
| 177 | 25.95 to 26.18 | 0.28 | 0.01 | 0.278 | O 88% |
| 178 | 26.18 to 26.39 | 0.29 | 0.01 | 0.272 | O 87% |
| 179 | 26.33 to 26.66 | 0.28 | 0.01 | 0.268 | O 86% |
| 180 | 26.63 to 27.11 | 0.30 | 0.01 | 0.261 | O 86% |

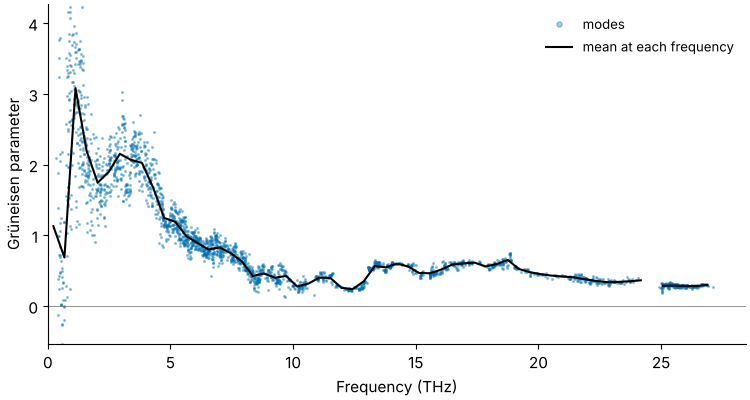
The volume Grüneisen parameters of 2,500 modes of S1401 picked at random from the mesh, of which 41 lie outside the plot. A positive one softens as the crystal swells. Modes with a negative one hold 1.5% of the heat capacity at 300 K.

#### Expansion to first order

Warming at a fixed cell builds up a thermal pressure, positive in compression, whose slope with temperature is Σ c·γᵢ/V over the modes, where c is a mode's heat capacity. Letting the cell yield turns that into α = S·Σ c·γ/V. At 300 K, Cv = 2.3715 k per atom and V = 16.469 Å³ per atom, so Cv/V = 1.9882 MPa/K.

| Direction | γ, weighted by heat capacity | Thermal pressure's slope (MPa/K) | α (10⁻⁶/K) |
| --- | --- | --- | --- |
| xx | 1.272 | 2.529 | 16.29 |
| yy | 0.968 | 1.924 | 8.02 |
| zz | 1.141 | 2.268 | 19.72 |
| yz | 0.195 | 0.388 | −8.41 |
| xz | 0.053 | 0.105 | 11.60 |
| xy | −0.221 | −0.440 | −18.06 |

The first three add up to a volume coefficient of 44.0×10⁻⁶/K, and the shears are engineering strains. The tensor's principal values are 2.2, 13.7, 28.2×10⁻⁶/K. Zero-point motion alone swells the static cell by 0.62% in volume. The heat capacity at constant pressure adds T·V·α·C·α, which is 0.0384 k per atom at 300 K.

| T (K) | γ = αBV/Cv | α along a (10⁻⁶/K) | along b | along c | α volume | Volume over the static one (%) | Cp (J/(K mol of atoms)) |
| --- | --- | --- | --- | --- | --- | --- | --- |
| 30 | 1.765 | 2.75 | −1.10 | 12.33 | 12.51 | 0.637 | 3.042 |
| 40 | 1.737 | 4.34 | −0.27 | 14.55 | 17.03 | 0.652 | 4.208 |
| 50 | 1.669 | 5.75 | 0.55 | 16.15 | 20.84 | 0.671 | 5.366 |
| 75 | 1.480 | 8.75 | 2.02 | 18.48 | 27.88 | 0.732 | 8.106 |
| 100 | 1.337 | 10.94 | 2.91 | 19.64 | 32.45 | 0.808 | 10.457 |
| 125 | 1.236 | 12.47 | 3.52 | 20.35 | 35.58 | 0.893 | 12.419 |
| 150 | 1.162 | 13.56 | 3.98 | 20.85 | 37.83 | 0.985 | 14.068 |
| 200 | 1.061 | 14.94 | 4.63 | 21.56 | 40.84 | 1.182 | 16.669 |
| 250 | 0.998 | 15.76 | 5.07 | 22.06 | 42.74 | 1.392 | 18.595 |
| 300 | 0.957 | 16.29 | 5.38 | 22.44 | 44.03 | 1.609 | 20.037 |
| 350 | 0.928 | 16.65 | 5.60 | 22.72 | 44.94 | 1.831 | 21.130 |
| 400 | 0.908 | 16.90 | 5.77 | 22.93 | 45.59 | 2.058 | 21.971 |
| 450 | 0.893 | 17.08 | 5.89 | 23.09 | 46.08 | 2.287 | 22.629 |
| 500 | 0.882 | 17.22 | 5.99 | 23.22 | 46.46 | 2.518 | 23.154 |
| 600 | 0.867 | 17.41 | 6.13 | 23.40 | 46.98 | 2.986 | 23.936 |
| 700 | 0.858 | 17.53 | 6.22 | 23.52 | 47.31 | 3.457 | 24.490 |
| 800 | 0.852 | 17.61 | 6.28 | 23.60 | 47.53 | 3.932 | 24.910 |
| 900 | 0.847 | 17.67 | 6.32 | 23.66 | 47.69 | 4.408 | 25.246 |
| 1000 | 0.844 | 17.71 | 6.35 | 23.70 | 47.81 | 4.885 | 25.527 |

Under 30 K the mesh is too coarse for the few modes that count.

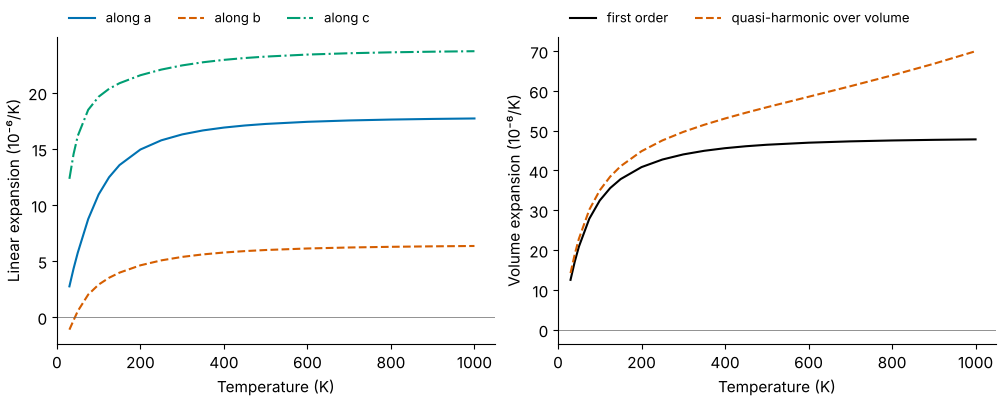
The coefficients of thermal expansion of S1401, along the conventional cell's axes to first order (left) and of its volume (right). The quasi-harmonic curve ends where its least free energy leaves the volumes in the fit, or at 1,000 K.

#### The quasi-harmonic approximation over volume

At each of these volumes the cell's shape and the atoms were relaxed in the static potential, and the phonons were calculated again. Energies are in meV per atom, the static one being measured from the static minimum.

| Change (%) | Volume (Å³/atom) | Static energy | Static pressure (GPa) | Lowest mode (THz) | Mean (THz) | Phonons' free energy at 0 K | 300 K | 600 K | 900 K | In the fit |
| --- | --- | --- | --- | --- | --- | --- | --- | --- | --- | --- |
| −3.5 | 15.892 | 2.91 | 1.675 | 0.19i | 9.846 | 61.08 | 19.87 | −84.78 | −226.54 | yes |
| −2.0 | 16.139 | 0.92 | 0.916 | 0.20i | 9.772 | 60.62 | 18.75 | −86.85 | −229.59 | yes |
| −1.0 | 16.304 | 0.23 | 0.445 | 0.21i | 9.725 | 60.33 | 17.99 | −88.26 | −231.67 | yes |
| 0.0 | 16.469 | 0.00 | 0.000 | 0.20i | 9.681 | 60.06 | 17.37 | −89.39 | −233.34 | yes |
| 1.0 | 16.634 | 0.22 | −0.419 | 0.21i | 9.636 | 59.78 | 16.61 | −90.82 | −235.44 | yes |
| 2.0 | 16.798 | 0.85 | −0.812 | 0.21i | 9.594 | 59.52 | 15.91 | −92.10 | −237.34 | yes |
| 3.5 | 17.045 | 2.53 | −1.353 | 0.22i | 9.533 | 59.14 | 14.78 | −94.22 | −240.46 | yes |
| 5.0 | 17.292 | 4.99 | −1.824 | 0.24i | 9.476 | 58.79 | 13.64 | −96.38 | −243.66 | yes |
| 7.0 | 17.622 | 9.26 | −2.293 | 0.37i | 9.416 | 58.41 | 12.40 | −98.73 | −247.14 | yes |
| 9.5 | 18.033 | 15.43 | −2.437 | 0.58i | 9.407 | 58.36 | 12.52 | −98.42 | −246.63 | no |

Modes that are imaginary or under 0.1 THz are left out of the sums, and take their entropy with them. So the fit uses the longest run of volumes round the static one in which a real lowest mode keeps a third of its frequency, the share that is left out changes by under 0.05%, the cell relaxed, and the results lie on smooth curves.

The static energy is fitted by a third-order Birch–Murnaghan curve, which gives the calculated pressures within 0.07 GPa, and the phonons' free energy by a parabola, which misses it at 300 K by at most 0.104 meV per atom. Their sum F is least at the equilibrium volume. There B = V·∂²F/∂V², α = (∂s/∂V)/B with s the entropy, and Cp = Cv + T·V·B·α².

| T (K) | Volume (Å³/atom) | B (GPa) | α volume (10⁻⁶/K) | The same to first order | Cp (J/(K mol of atoms)) |
| --- | --- | --- | --- | --- | --- |
| 0 | 16.5677 | 42.6 | 0.0 | 0.0 | 0.000 |
| 50 | 16.5768 | 42.3 | 22.8 | 20.8 | 5.415 |
| 75 | 16.5880 | 42.0 | 30.1 | 27.9 | 8.154 |
| 100 | 16.6014 | 41.7 | 35.0 | 32.5 | 10.501 |
| 125 | 16.6166 | 41.3 | 38.5 | 35.6 | 12.458 |
| 150 | 16.6334 | 41.0 | 41.1 | 37.8 | 14.102 |
| 200 | 16.6693 | 40.4 | 44.8 | 40.8 | 16.697 |
| 250 | 16.7078 | 39.7 | 47.5 | 42.7 | 18.616 |
| 300 | 16.7484 | 39.1 | 49.7 | 44.0 | 20.054 |
| 350 | 16.7908 | 38.4 | 51.5 | 44.9 | 21.145 |
| 400 | 16.8349 | 37.7 | 53.1 | 45.6 | 21.985 |
| 450 | 16.8803 | 37.1 | 54.5 | 46.1 | 22.645 |
| 500 | 16.9270 | 36.4 | 55.9 | 46.5 | 23.176 |
| 600 | 17.0238 | 35.0 | 58.5 | 47.0 | 23.976 |
| 700 | 17.1263 | 33.7 | 61.2 | 47.3 | 24.565 |
| 800 | 17.2335 | 32.3 | 63.9 | 47.5 | 25.034 |
| 900 | 17.3463 | 30.9 | 66.8 | 47.7 | 25.437 |
| 1000 | 17.4652 | 29.5 | 70.0 | 47.8 | 25.805 |

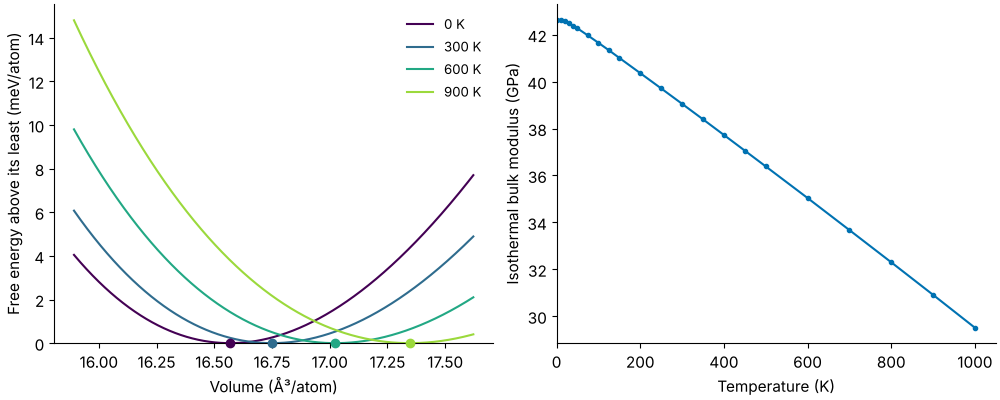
The fitted quasi-harmonic free energy of S1401 against volume, each curve measured from its own lowest value, with a dot on each minimum that lies inside the range (left). The bulk modulus is the curvature at the minimum (right).

#### Error bars

The first-order calculation was repeated with a supercell of 1080 atoms, a mesh of 4×4×4 and strains of ±1.0%. Its lowest mode is 0.32i THz. At 300 K the two runs give the following.

| Run | α along a (10⁻⁶/K) | along b | along c | α volume | γ = αBV/Cv | Static B (GPa) | Cp (J/(K mol of atoms)) | Entropy (J/(K mol of atoms)) |
| --- | --- | --- | --- | --- | --- | --- | --- | --- |
| Main | 16.29 | 5.38 | 22.44 | 44.03 | 0.96 | 43.20 | 20.04 | 26.15 |
| Repeated | 21.45 | 5.67 | 18.87 | 45.84 | 1.00 | 43.15 | 20.03 | 26.13 |

The fit over volume was repeated without an outer volume.

| Fit | B (GPa) | α volume (10⁻⁶/K) |
| --- | --- | --- |
| All volumes | 39.05 | 49.68 |
| Without the smallest | 39.34 | 49.24 |
| Without the largest | 38.62 | 51.31 |

| Value | Source | Arithmetic | Change |
| --- | --- | --- | --- |
| Volume expansion, first order (10⁻⁶/K) | supercell, mesh and strain | 45.84 − 44.03 | 1.81 |
| Volume expansion, first order (10⁻⁶/K) | the two theories | 49.68 − 44.03 | 5.65 |
| Volume expansion, quasi-harmonic over volume (10⁻⁶/K) | the two theories | 44.03 − 49.68 | −5.65 |
| Volume expansion, quasi-harmonic over volume (10⁻⁶/K) | the fit's range | 51.31 − 49.68 | 1.63 |
| Grüneisen parameter, αBV/Cv | supercell, mesh and strain | 1.00 − 0.96 | 0.04 |
| Grüneisen parameter, αBV/Cv | the two theories | 5.65 × 0.0217, which is BV/Cv in 10⁶ K | 0.12 |
| Cp (J/(K mol of atoms)) | supercell, mesh and strain | 20.03 − 20.04 | −0.01 |
| Cp (J/(K mol of atoms)) | the expansion's bar | 2 × 5.93/44.03 × 0.32, which is Cp − Cv | 0.09 |
| Vibrational entropy (J/(K mol of atoms)) | supercell, mesh and strain | 26.13 − 26.15 | −0.02 |
| Static bulk modulus (GPa) | supercell, mesh and strain | 43.15 − 43.20 | −0.05 |
| Bulk modulus, quasi-harmonic over volume (GPa) | the fit's range | 38.62 − 39.05 | −0.43 |

A value's bar is the root of the sum of the squares of its changes, and at least one in the last place that is printed.

### The polymorph's values

| At 300 K | Value | Error bar | The bar covers |
| --- | --- | --- | --- |
| Volume expansion, first order (10⁻⁶/K) | 44.0 | ±5.9 | supercell, mesh and strain; the two theories |
| Volume expansion, quasi-harmonic over volume (10⁻⁶/K) | 49.7 | ±5.9 | the two theories; the fit's range |
| Grüneisen parameter, αBV/Cv | 0.96 | ±0.13 | supercell, mesh and strain; the two theories |
| Cp (J/(K mol of atoms)) | 20.04 | ±0.09 | supercell, mesh and strain; the expansion's bar |
| Vibrational entropy (J/(K mol of atoms)) | 26.15 | ±0.02 | supercell, mesh and strain |
| Static bulk modulus (GPa) | 43.2 | ±0.1 | supercell, mesh and strain |
| Bulk modulus, quasi-harmonic over volume (GPa) | 39.1 | ±0.4 | the fit's range |
| Cp (J/(g K)) | 0.400 | ±0.002 | supercell, mesh and strain; the expansion's bar |
| Debye temperature of the hot limit, from the mean square frequency (K) | 751 | not calculated | nothing |

The linear expansion of S1401 at 300 K, to first order and in 10⁻⁶/K, is:

| Run | Along a | Along b | Along c | Least principal value | Middle | Greatest |
| --- | --- | --- | --- | --- | --- | --- |
| Main | 16.3 | 5.4 | 22.4 | 2.2 | 13.7 | 28.2 |
| Repeated with other settings | 21.5 | 5.7 | 18.9 | 3.7 | 17.7 | 24.4 |

As a test, six supercells were drawn from the harmonic phonons' own distribution of displacements, with zero-point motion. This is the rms force that the harmonic constants miss in them, as a share of the whole, at the first of 100, 300 and 600 K where it passes 40%. The test's supercell is smaller than the phonons', and has harmonic constants of its own. A large share need not shift an element's mean frequency much.

| T (K) | All atoms of S1401 | O | K | Rb | Nb | Tl |
| --- | --- | --- | --- | --- | --- | --- |
| 300 | 28% | 26% | 45% | 62% | 26% | 63% |

No bar covers anharmonicity beyond the quasi-harmonic level or the functional's error. With the force constants interpolated between the supercell's own wave vectors, S1401 has imaginary modes down to 0.27i THz, which are left out of any sum that meets them. At q = (1/8, 0, 1/8) in the conventional cell's reciprocal axes, interpolation gives 0.27i THz, and a supercell that holds that wave vector gives 0.27 THz. So that mode is an artefact of the interpolation. For Tl in S1401 63% of the rms force isn't harmonic at 300 K, so that element's motion is rough from there. No separate long-range electric term is added to the phonons, so the splitting of longitudinal from transverse optical modes is missing at Γ and rough near it. Values above room temperature assume that the phase survives.

## Thermal conductivity of the lattice of polymorph S1401

The phonons here are calculated in the learned interatomic potential that was used for the structure search.

Phonons carry heat in two ways. Each mode travels as a particle until it is scattered, which gives κ = Σ c·v·v·τ/V from its heat capacity c, group velocity v and lifetime τ. Where branches lie closer together than their widths, heat also passes between them like a wave. That second part, the coherence, comes from the terms of the Green–Kubo formula that join two different branches at one wave vector, each weighted by a Lorentzian of their difference in frequency with the sum of their widths. It is negligible in simple crystals, but its share grows with temperature, and it can dominate in large or soft cells. Both need the modes' widths, and so the cubic part of the energy.

### Polymorph S1401

The structure (60 atoms in the primitive cell) is at rest in the potential, and its harmonic constants come from a supercell of 2580 atoms.

#### How anharmonic it is

Six supercells were drawn at each temperature from the harmonic phonons' own distribution of displacements, with zero-point motion and without modes under 0.3 THz. The measure is the rms of the force that the harmonic constants miss, over the rms of the whole force. The test's supercell is smaller than the phonons', and has harmonic constants of its own. Perturbation theory is taken here to be rough where that passes 0.4.

| T (K) | All atoms | O | K | Rb | Nb | Tl |
| --- | --- | --- | --- | --- | --- | --- |
| 100 | 0.174 | 0.166 | 0.269 | 0.259 | 0.179 | 0.285 |
| 300 | 0.277 | 0.262 | 0.449 | 0.625 | 0.257 | 0.629 |
| 600 | 0.387 | 0.373 | 0.626 | 0.589 | 0.359 | 0.678 |

#### Third-order force constants

Each atom of the primitive cell was moved by ±0.03 Å along each axis, together with each atom within 5.51 Å of it, in a supercell of 120 atoms. That took 94,176 supercells. From the force F on a third atom, Φ = −[F(+,+) − F(+,−) − F(−,+) + F(−,−)]/(4h²), where h is the step. The constants were kept for the 59,352 ordered sets of three atoms, the first in the primitive cell, that all lie within that range of one another. They should not depend on the order of the three, and averaging over the orders changed them by 0.48%. They should also sum to zero over any one atom, since moving the whole crystal costs nothing. The cut-off breaks that rule slightly, and restoring it changed them by 1.16%.

#### Widths

A mode decays into two others, or merges with one, at a rate given by the golden rule, and its width is that rate over 2π. The sum runs over a mesh of 64 wave vectors, of which 36 are distinct, with tetrahedra for the conservation of energy. Natural isotopes add a width that doesn't depend on temperature. Widths here are full widths in THz, and a lifetime is τ = 1/(2π × width). These are the optical modes at Γ. The rule fails for a mode that is wider than its frequency, and overstates the isotopes' width in a flat branch. No separate long-range electric term is added to the phonons, so the splitting of longitudinal from transverse optical modes is missing at Γ and rough near it.

| Mode | THz | Width at 100 K | 300 K | 600 K | From isotopes | Lifetime at 300 K (ps) |
| --- | --- | --- | --- | --- | --- | --- |
| 4 | 0.41 | 0.0792 | 0.2425 | overdamped | 0.0000 | 0.656 |
| 5 | 0.52 | 0.0602 | 0.1839 | 0.3686 | 0.0000 | 0.865 |
| 6 | 0.61 | 0.0685 | 0.2095 | 0.4201 | 0.0000 | 0.760 |
| 7 | 0.68 | 0.0485 | 0.1505 | 0.3022 | 0.0001 | 1.06 |
| 8 | 0.81 | 0.0592 | 0.1828 | 0.3670 | 0.0001 | 0.870 |
| 9 | 0.91 | 0.0577 | 0.1774 | 0.3561 | 0.0002 | 0.896 |
| 10 | 1.02 | 0.0868 | 0.2653 | 0.5319 | 0.0001 | 0.600 |
| 11 | 1.06 | 0.0644 | 0.1997 | 0.4013 | 0.0002 | 0.796 |
| 12 | 1.16 | 0.0723 | 0.2223 | 0.4464 | 0.0001 | 0.716 |
| 13 | 1.20 | 0.0660 | 0.2033 | 0.4081 | 0.0001 | 0.783 |
| 14 | 1.32 | 0.0400 | 0.1242 | 0.2496 | 0.0001 | 1.28 |
| 15 | 1.38 | 0.0680 | 0.2082 | 0.4179 | 0.0001 | 0.764 |
| 16 | 1.44 | 0.0967 | 0.2934 | 0.5879 | 0.0001 | 0.542 |
| 17 | 1.50 | 0.0607 | 0.1877 | 0.3771 | 0.0002 | 0.847 |
| 18 | 1.55 | 0.0570 | 0.1754 | 0.3522 | 0.0002 | 0.906 |
| 19 | 1.62 | 0.0513 | 0.1594 | 0.3205 | 0.0001 | 0.998 |
| 20 | 1.66 | 0.0609 | 0.1903 | 0.3832 | 0.0001 | 0.836 |
| 21 | 1.87 | 0.0635 | 0.1967 | 0.3955 | 0.0001 | 0.809 |
| 22 | 1.98 | 0.0597 | 0.1873 | 0.3771 | 0.0001 | 0.850 |
| 23 | 2.01 | 0.1837 | 0.5564 | 1.1149 | 0.0000 | 0.286 |
| 24 | 2.09 | 0.0902 | 0.2784 | 0.5593 | 0.0002 | 0.571 |
| 25 | 2.19 | 0.0576 | 0.1809 | 0.3644 | 0.0007 | 0.876 |
| 26 | 2.28 | 0.0471 | 0.1514 | 0.3057 | 0.0005 | 1.05 |
| 27 | 2.38 | 0.0468 | 0.1506 | 0.3042 | 0.0010 | 1.05 |
| 28 | 2.50 | 0.0511 | 0.1635 | 0.3304 | 0.0011 | 0.967 |
| 29 | 2.58 | 0.0533 | 0.1717 | 0.3474 | 0.0006 | 0.924 |
| 30 | 2.63 | 0.0514 | 0.1689 | 0.3431 | 0.0001 | 0.942 |
| 31 | 2.73 | 0.0582 | 0.1841 | 0.3713 | 0.0009 | 0.860 |
| 32 | 2.82 | 0.0533 | 0.1722 | 0.3486 | 0.0006 | 0.921 |
| 33 | 2.93 | 0.0660 | 0.2148 | 0.4351 | 0.0007 | 0.739 |
| 34 | 3.07 | 0.0689 | 0.2224 | 0.4496 | 0.0026 | 0.707 |
| 35 | 3.14 | 0.0791 | 0.2543 | 0.5139 | 0.0003 | 0.625 |
| 36 | 3.17 | 0.0783 | 0.2540 | 0.5134 | 0.0032 | 0.619 |
| 37 | 3.23 | 0.0454 | 0.1510 | 0.3068 | 0.0036 | 1.03 |
| 38 | 3.33 | 0.0620 | 0.1987 | 0.4018 | 0.0019 | 0.794 |
| 39 | 3.44 | 0.0723 | 0.2440 | 0.4957 | 0.0051 | 0.639 |
| 40 | 3.58 | 0.0623 | 0.2045 | 0.4149 | 0.0029 | 0.767 |
| 41 | 3.61 | 0.0576 | 0.1943 | 0.3954 | 0.0026 | 0.808 |
| 42 | 3.69 | 0.0534 | 0.1814 | 0.3704 | 0.0009 | 0.873 |
| 43 | 3.71 | 0.0659 | 0.2232 | 0.4556 | 0.0020 | 0.707 |
| 44 | 3.79 | 0.0798 | 0.2687 | 0.5472 | 0.0043 | 0.583 |
| 45 | 3.91 | 0.0789 | 0.2642 | 0.5389 | 0.0011 | 0.600 |
| 46 | 3.99 | 0.0759 | 0.2589 | 0.5313 | 0.0004 | 0.614 |
| 47 | 4.10 | 0.0545 | 0.1882 | 0.3866 | 0.0015 | 0.839 |
| 48 | 4.16 | 0.0577 | 0.2045 | 0.4236 | 0.0007 | 0.775 |
| 49 | 4.20 | 0.0563 | 0.1886 | 0.3852 | 0.0017 | 0.836 |
| 50 | 4.33 | 0.0656 | 0.2296 | 0.4734 | 0.0018 | 0.688 |
| 51 | 4.52 | 0.0679 | 0.2314 | 0.4762 | 0.0005 | 0.686 |
| 52 | 4.57 | 0.0610 | 0.2173 | 0.4536 | 0.0002 | 0.732 |
| 53 | 4.60 | 0.0805 | 0.2650 | 0.5415 | 0.0002 | 0.600 |
| 54 | 4.75 | 0.0791 | 0.2647 | 0.5416 | 0.0007 | 0.600 |
| 55 | 4.77 | 0.0759 | 0.2642 | 0.5483 | 0.0001 | 0.602 |
| 56 | 4.93 | 0.0640 | 0.2151 | 0.4428 | 0.0002 | 0.739 |
| 57 | 5.05 | 0.0553 | 0.1934 | 0.4030 | 0.0001 | 0.822 |
| 58 | 5.08 | 0.0855 | 0.3218 | 0.6813 | 0.0002 | 0.494 |
| 59 | 5.14 | 0.0727 | 0.2521 | 0.5203 | 0.0001 | 0.631 |
| 60 | 5.19 | 0.0792 | 0.2654 | 0.5454 | 0.0001 | 0.599 |
| 61 | 5.37 | 0.0896 | 0.2993 | 0.6158 | 0.0001 | 0.531 |
| 62 | 5.41 | 0.0776 | 0.2707 | 0.5668 | 0.0003 | 0.587 |
| 63 | 5.46 | 0.0896 | 0.2989 | 0.6125 | 0.0002 | 0.532 |
| 64 | 5.52 | 0.0675 | 0.2378 | 0.4966 | 0.0002 | 0.669 |
| 65 | 5.60 | 0.0603 | 0.2106 | 0.4385 | 0.0002 | 0.755 |
| 66 | 5.65 | 0.0637 | 0.2174 | 0.4500 | 0.0003 | 0.731 |
| 67 | 5.70 | 0.0650 | 0.2230 | 0.4636 | 0.0002 | 0.713 |
| 68 | 5.79 | 0.0481 | 0.1633 | 0.3377 | 0.0003 | 0.973 |
| 69 | 5.84 | 0.0738 | 0.2420 | 0.4954 | 0.0001 | 0.657 |
| 70 | 5.91 | 0.0924 | 0.3111 | 0.6401 | 0.0004 | 0.511 |
| 71 | 5.99 | 0.0822 | 0.2774 | 0.5714 | 0.0004 | 0.573 |
| 72 | 6.02 | 0.0808 | 0.2641 | 0.5402 | 0.0004 | 0.602 |
| 73 | 6.13 | 0.0803 | 0.2620 | 0.5356 | 0.0003 | 0.607 |
| 74 | 6.15 | 0.0761 | 0.2537 | 0.5212 | 0.0002 | 0.627 |
| 75 | 6.29 | 0.0848 | 0.2746 | 0.5625 | 0.0002 | 0.579 |
| 76 | 6.42 | 0.0917 | 0.2876 | 0.5855 | 0.0001 | 0.553 |
| 77 | 6.43 | 0.0776 | 0.2517 | 0.5159 | 0.0003 | 0.632 |
| 78 | 6.47 | 0.0759 | 0.2480 | 0.5090 | 0.0004 | 0.641 |
| 79 | 6.49 | 0.0874 | 0.2755 | 0.5623 | 0.0002 | 0.577 |
| 80 | 6.61 | 0.0983 | 0.3081 | 0.6266 | 0.0006 | 0.516 |
| 81 | 6.67 | 0.0951 | 0.3088 | 0.6335 | 0.0010 | 0.514 |
| 82 | 6.72 | 0.0777 | 0.2542 | 0.5211 | 0.0002 | 0.626 |
| 83 | 6.75 | 0.0955 | 0.3040 | 0.6215 | 0.0006 | 0.522 |
| 84 | 6.83 | 0.0857 | 0.2802 | 0.5766 | 0.0013 | 0.565 |
| 85 | 6.89 | 0.0897 | 0.2949 | 0.6054 | 0.0006 | 0.539 |
| 86 | 6.94 | 0.0977 | 0.3001 | 0.6110 | 0.0010 | 0.529 |
| 87 | 7.05 | 0.1021 | 0.3195 | 0.6541 | 0.0005 | 0.497 |
| 88 | 7.18 | 0.1229 | 0.3619 | 0.7329 | 0.0004 | 0.439 |
| 89 | 7.21 | 0.1033 | 0.3228 | 0.6598 | 0.0004 | 0.492 |
| 90 | 7.34 | 0.1066 | 0.3279 | 0.6700 | 0.0008 | 0.484 |
| 91 | 7.45 | 0.0844 | 0.2845 | 0.5903 | 0.0004 | 0.559 |
| 92 | 7.51 | 0.0961 | 0.2894 | 0.5881 | 0.0010 | 0.548 |
| 93 | 7.59 | 0.0977 | 0.3120 | 0.6407 | 0.0009 | 0.509 |
| 94 | 7.72 | 0.0883 | 0.2880 | 0.5950 | 0.0004 | 0.552 |
| 95 | 7.82 | 0.0929 | 0.3107 | 0.6446 | 0.0004 | 0.512 |
| 96 | 7.96 | 0.0928 | 0.3019 | 0.6239 | 0.0022 | 0.523 |
| 97 | 8.02 | 0.0909 | 0.2876 | 0.5911 | 0.0007 | 0.552 |
| 98 | 8.17 | 0.0717 | 0.2584 | 0.5445 | 0.0008 | 0.614 |
| 99 | 8.22 | 0.0827 | 0.2674 | 0.5526 | 0.0011 | 0.593 |
| 100 | 8.25 | 0.0814 | 0.2804 | 0.5878 | 0.0008 | 0.566 |
| 101 | 8.38 | 0.0731 | 0.2404 | 0.5009 | 0.0002 | 0.662 |
| 102 | 8.44 | 0.0878 | 0.2778 | 0.5731 | 0.0011 | 0.571 |
| 103 | 8.47 | 0.0782 | 0.2520 | 0.5237 | 0.0008 | 0.630 |
| 104 | 8.51 | 0.0905 | 0.2952 | 0.6117 | 0.0011 | 0.537 |
| 105 | 8.59 | 0.0885 | 0.2816 | 0.5835 | 0.0012 | 0.563 |
| 106 | 8.80 | 0.0776 | 0.2447 | 0.5045 | 0.0002 | 0.650 |
| 107 | 9.08 | 0.0863 | 0.2834 | 0.5911 | 0.0010 | 0.560 |
| 108 | 9.16 | 0.1005 | 0.3368 | 0.7047 | 0.0002 | 0.472 |
| 109 | 9.39 | 0.0801 | 0.2507 | 0.5192 | 0.0016 | 0.631 |
| 110 | 9.49 | 0.1022 | 0.3005 | 0.6137 | 0.0003 | 0.529 |
| 111 | 9.55 | 0.0928 | 0.2908 | 0.6013 | 0.0016 | 0.544 |
| 112 | 9.78 | 0.0779 | 0.2594 | 0.5480 | 0.0001 | 0.613 |
| 113 | 9.87 | 0.0817 | 0.2626 | 0.5490 | 0.0002 | 0.606 |
| 114 | 10.18 | 0.1048 | 0.2875 | 0.5810 | 0.0006 | 0.552 |
| 115 | 10.28 | 0.1094 | 0.3029 | 0.6140 | 0.0012 | 0.523 |
| 116 | 10.36 | 0.0950 | 0.2761 | 0.5638 | 0.0013 | 0.574 |
| 117 | 10.45 | 0.1062 | 0.2926 | 0.5913 | 0.0010 | 0.542 |
| 118 | 10.96 | 0.1178 | 0.3083 | 0.6178 | 0.0024 | 0.512 |
| 119 | 11.07 | 0.1242 | 0.3343 | 0.6728 | 0.0000 | 0.476 |
| 120 | 11.23 | 0.1213 | 0.3399 | 0.6899 | 0.0040 | 0.463 |
| 121 | 11.67 | 0.1189 | 0.3090 | 0.6260 | 0.0002 | 0.515 |
| 122 | 11.98 | 0.1488 | 0.3696 | 0.7361 | 0.0004 | 0.430 |
| 123 | 12.03 | 0.1489 | 0.3715 | 0.7398 | 0.0003 | 0.428 |
| 124 | 12.47 | 0.1781 | 0.4442 | 0.8901 | 0.0000 | 0.358 |
| 125 | 12.87 | 0.1540 | 0.3803 | 0.7600 | 0.0027 | 0.416 |
| 126 | 12.98 | 0.1411 | 0.3640 | 0.7371 | 0.0020 | 0.435 |
| 127 | 13.11 | 0.1532 | 0.3820 | 0.7680 | 0.0104 | 0.406 |
| 128 | 13.14 | 0.1465 | 0.3605 | 0.7209 | 0.0137 | 0.425 |
| 129 | 13.21 | 0.1493 | 0.3842 | 0.7755 | 0.0010 | 0.413 |
| 130 | 13.28 | 0.1774 | 0.4407 | 0.8800 | 0.0018 | 0.360 |
| 131 | 13.35 | 0.1816 | 0.4693 | 0.9511 | 0.0017 | 0.338 |
| 132 | 13.43 | 0.1963 | 0.4839 | 0.9683 | 0.0121 | 0.321 |
| 133 | 13.74 | 0.1780 | 0.4412 | 0.8804 | 0.0290 | 0.338 |
| 134 | 13.91 | 0.1928 | 0.4736 | 0.9434 | 0.0007 | 0.336 |
| 135 | 13.95 | 0.1735 | 0.4487 | 0.9050 | 0.0348 | 0.329 |
| 136 | 14.31 | 0.2293 | 0.5574 | 1.1081 | 0.0000 | 0.286 |
| 137 | 14.38 | 0.2412 | 0.6295 | 1.2620 | 0.0015 | 0.252 |
| 138 | 14.77 | 0.2799 | 0.6555 | 1.2903 | 0.0000 | 0.243 |
| 139 | 15.19 | 0.1728 | 0.4382 | 0.8800 | 0.0074 | 0.357 |
| 140 | 15.50 | 0.2165 | 0.5391 | 1.0763 | 0.0000 | 0.295 |
| 141 | 15.62 | 0.2087 | 0.5130 | 1.0172 | 0.0003 | 0.310 |
| 142 | 15.74 | 0.1735 | 0.4257 | 0.8468 | 0.0016 | 0.372 |
| 143 | 15.86 | 0.1694 | 0.4485 | 0.9080 | 0.0008 | 0.354 |
| 144 | 16.03 | 0.2025 | 0.4903 | 0.9777 | 0.0125 | 0.317 |
| 145 | 16.16 | 0.2054 | 0.5160 | 1.0290 | 0.0107 | 0.302 |
| 146 | 16.51 | 0.2082 | 0.5078 | 1.0115 | 0.0067 | 0.309 |
| 147 | 16.68 | 0.2204 | 0.5637 | 1.1303 | 0.0009 | 0.282 |
| 148 | 16.84 | 0.2059 | 0.5307 | 1.0692 | 0.0021 | 0.299 |
| 149 | 17.15 | 0.2119 | 0.5972 | 1.2243 | 0.0007 | 0.266 |
| 150 | 17.58 | 0.2543 | 0.6639 | 1.3388 | 0.0021 | 0.239 |
| 151 | 18.00 | 0.2794 | 0.6380 | 1.2516 | 0.0047 | 0.248 |
| 152 | 18.15 | 0.2928 | 0.6585 | 1.2859 | 0.0056 | 0.240 |
| 153 | 18.26 | 0.2545 | 0.5606 | 1.0892 | 0.0012 | 0.283 |
| 154 | 18.46 | 0.2825 | 0.6030 | 1.1609 | 0.0013 | 0.263 |
| 155 | 18.66 | 0.2503 | 0.5635 | 1.0981 | 0.0019 | 0.282 |
| 156 | 18.87 | 0.2506 | 0.5264 | 1.0086 | 0.0256 | 0.288 |
| 157 | 19.04 | 0.2100 | 0.4774 | 0.9293 | 0.0009 | 0.333 |
| 158 | 20.39 | 0.2603 | 0.5200 | 0.9774 | 0.0005 | 0.306 |
| 159 | 20.68 | 0.2311 | 0.4816 | 0.9131 | 0.0003 | 0.330 |
| 160 | 21.32 | 0.4720 | 0.8203 | 1.4848 | 0.0021 | 0.194 |
| 161 | 21.59 | 0.4588 | 0.8203 | 1.4943 | 0.0018 | 0.194 |
| 162 | 21.70 | 0.3619 | 0.6247 | 1.1298 | 0.0043 | 0.253 |
| 163 | 21.91 | 0.4243 | 0.7284 | 1.3113 | 0.0049 | 0.217 |
| 164 | 22.40 | 0.4076 | 0.7152 | 1.2930 | 0.0051 | 0.221 |
| 165 | 22.46 | 0.3632 | 0.6359 | 1.1492 | 0.0027 | 0.249 |
| 166 | 22.81 | 0.3869 | 0.6481 | 1.1561 | 0.0030 | 0.244 |
| 167 | 22.83 | 0.3984 | 0.6671 | 1.1898 | 0.0039 | 0.237 |
| 168 | 23.15 | 0.4081 | 0.6941 | 1.2417 | 0.0027 | 0.228 |
| 169 | 24.89 | 0.2183 | 0.3757 | 0.6758 | 0.0000 | 0.424 |
| 170 | 25.09 | 0.1758 | 0.3206 | 0.5844 | 0.0274 | 0.457 |
| 171 | 25.21 | 0.1490 | 0.2905 | 0.5390 | 0.0076 | 0.534 |
| 172 | 25.26 | 0.1461 | 0.2586 | 0.4676 | 0.0236 | 0.564 |
| 173 | 25.42 | 0.0978 | 0.1944 | 0.3621 | 0.0251 | 0.725 |
| 174 | 25.54 | 0.1359 | 0.2417 | 0.4368 | 0.0073 | 0.639 |
| 175 | 25.56 | 0.1105 | 0.2100 | 0.3860 | 0.0070 | 0.734 |
| 176 | 25.89 | 0.1113 | 0.1962 | 0.3534 | 0.0356 | 0.687 |
| 177 | 26.02 | 0.1666 | 0.2955 | 0.5331 | 0.0200 | 0.505 |
| 178 | 26.31 | 0.2097 | 0.3974 | 0.7265 | 0.0180 | 0.383 |
| 179 | 26.36 | 0.1195 | 0.2395 | 0.4429 | 0.0021 | 0.659 |
| 180 | 26.71 | 0.0999 | 0.1921 | 0.3519 | 0.0654 | 0.618 |

Over the whole mesh at 300 K, with the branches numbered by frequency and the means weighted by heat capacity:

| Branch | Mean THz | Heat capacity (kJ/(m³ K)) | Mean speed (km/s) | Mean width (THz) | Particle conductivity (mW/(m K)) |
| --- | --- | --- | --- | --- | --- |
| 1 | 0.42 | 13.7 | 0.503 | 0.1749 | 9.8 |
| 2 | 0.47 | 13.7 | 0.262 | 0.1821 | 1.2 |
| 3 | 0.57 | 13.7 | 0.297 | 0.1506 | 0.8 |
| 4 | 0.63 | 14.0 | 0.264 | 0.1414 | 1.1 |
| 5 | 0.75 | 14.0 | 0.438 | 0.1478 | 1.8 |
| 6 | 0.83 | 14.0 | 0.441 | 0.1977 | 1.2 |
| 7 | 0.90 | 13.9 | 0.383 | 0.2852 | 0.6 |
| 8 | 0.96 | 13.9 | 0.364 | 0.2645 | 0.8 |
| 9 | 1.03 | 13.9 | 0.381 | 0.2652 | 0.7 |
| 10 | 1.09 | 13.9 | 0.490 | 0.2303 | 1.6 |
| 11 | 1.16 | 13.9 | 0.390 | 0.2253 | 0.7 |
| 12 | 1.22 | 13.9 | 0.515 | 0.1971 | 2.0 |
| 13 | 1.29 | 13.9 | 0.275 | 0.2200 | 0.4 |
| 14 | 1.36 | 13.9 | 0.348 | 0.1984 | 0.6 |
| 15 | 1.43 | 13.9 | 0.366 | 0.1908 | 0.8 |
| 16 | 1.48 | 13.9 | 0.343 | 0.2051 | 0.6 |
| 17 | 1.54 | 13.9 | 0.319 | 0.1910 | 0.6 |
| 18 | 1.61 | 13.9 | 0.365 | 0.2050 | 0.6 |
| 19 | 1.68 | 13.9 | 0.365 | 0.2129 | 0.6 |
| 20 | 1.75 | 13.9 | 0.489 | 0.2182 | 1.3 |
| 21 | 1.85 | 13.9 | 0.478 | 0.2557 | 0.9 |
| 22 | 1.96 | 13.9 | 0.490 | 0.2725 | 1.0 |
| 23 | 2.05 | 13.8 | 0.530 | 0.2584 | 1.2 |
| 24 | 2.12 | 13.8 | 0.470 | 0.2420 | 1.2 |
| 25 | 2.20 | 13.8 | 0.380 | 0.2115 | 0.7 |
| 26 | 2.31 | 13.8 | 0.426 | 0.1948 | 1.0 |
| 27 | 2.41 | 13.8 | 0.407 | 0.1723 | 1.1 |
| 28 | 2.49 | 13.8 | 0.291 | 0.1712 | 0.6 |
| 29 | 2.56 | 13.8 | 0.332 | 0.1710 | 0.7 |
| 30 | 2.67 | 13.8 | 0.298 | 0.1823 | 0.5 |
| 31 | 2.75 | 13.7 | 0.282 | 0.1800 | 0.5 |
| 32 | 2.83 | 13.7 | 0.315 | 0.1670 | 0.6 |
| 33 | 2.92 | 13.7 | 0.321 | 0.1771 | 0.6 |
| 34 | 3.03 | 13.7 | 0.276 | 0.2118 | 0.3 |
| 35 | 3.08 | 13.7 | 0.303 | 0.2207 | 0.4 |
| 36 | 3.18 | 13.7 | 0.357 | 0.1892 | 0.7 |
| 37 | 3.26 | 13.7 | 0.267 | 0.1644 | 0.4 |
| 38 | 3.35 | 13.6 | 0.256 | 0.1929 | 0.4 |
| 39 | 3.43 | 13.6 | 0.249 | 0.2126 | 0.3 |
| 40 | 3.51 | 13.6 | 0.226 | 0.2219 | 0.2 |
| 41 | 3.57 | 13.6 | 0.259 | 0.2223 | 0.3 |
| 42 | 3.64 | 13.6 | 0.280 | 0.2223 | 0.4 |
| 43 | 3.71 | 13.6 | 0.248 | 0.2276 | 0.3 |
| 44 | 3.80 | 13.5 | 0.215 | 0.2276 | 0.2 |
| 45 | 3.93 | 13.5 | 0.219 | 0.2301 | 0.2 |
| 46 | 4.01 | 13.5 | 0.292 | 0.2172 | 0.4 |
| 47 | 4.11 | 13.5 | 0.338 | 0.2088 | 0.5 |
| 48 | 4.20 | 13.5 | 0.281 | 0.2113 | 0.4 |
| 49 | 4.29 | 13.4 | 0.347 | 0.2024 | 0.6 |
| 50 | 4.36 | 13.4 | 0.367 | 0.2116 | 0.6 |
| 51 | 4.46 | 13.4 | 0.370 | 0.2107 | 0.6 |
| 52 | 4.54 | 13.4 | 0.335 | 0.2262 | 0.5 |
| 53 | 4.63 | 13.3 | 0.391 | 0.2220 | 0.7 |
| 54 | 4.73 | 13.3 | 0.315 | 0.2359 | 0.4 |
| 55 | 4.82 | 13.3 | 0.297 | 0.2343 | 0.3 |
| 56 | 4.91 | 13.3 | 0.229 | 0.2247 | 0.2 |
| 57 | 4.99 | 13.3 | 0.309 | 0.2463 | 0.4 |
| 58 | 5.07 | 13.2 | 0.284 | 0.2568 | 0.3 |
| 59 | 5.15 | 13.2 | 0.356 | 0.2663 | 0.5 |
| 60 | 5.23 | 13.2 | 0.430 | 0.2680 | 0.6 |
| 61 | 5.33 | 13.2 | 0.327 | 0.2618 | 0.4 |
| 62 | 5.40 | 13.1 | 0.345 | 0.2582 | 0.5 |
| 63 | 5.45 | 13.1 | 0.348 | 0.2669 | 0.4 |
| 64 | 5.51 | 13.1 | 0.299 | 0.2630 | 0.4 |
| 65 | 5.57 | 13.1 | 0.306 | 0.2599 | 0.4 |
| 66 | 5.64 | 13.1 | 0.263 | 0.2504 | 0.3 |
| 67 | 5.72 | 13.0 | 0.222 | 0.2234 | 0.2 |
| 68 | 5.80 | 13.0 | 0.237 | 0.2191 | 0.2 |
| 69 | 5.87 | 13.0 | 0.249 | 0.2403 | 0.2 |
| 70 | 5.92 | 13.0 | 0.233 | 0.2506 | 0.2 |
| 71 | 6.00 | 12.9 | 0.199 | 0.2621 | 0.1 |
| 72 | 6.04 | 12.9 | 0.198 | 0.2597 | 0.1 |
| 73 | 6.10 | 12.9 | 0.301 | 0.2742 | 0.3 |
| 74 | 6.17 | 12.9 | 0.292 | 0.2746 | 0.3 |
| 75 | 6.25 | 12.9 | 0.265 | 0.2764 | 0.2 |
| 76 | 6.33 | 12.8 | 0.240 | 0.2563 | 0.2 |
| 77 | 6.39 | 12.8 | 0.257 | 0.2527 | 0.2 |
| 78 | 6.45 | 12.8 | 0.222 | 0.2736 | 0.2 |
| 79 | 6.53 | 12.8 | 0.238 | 0.2909 | 0.2 |
| 80 | 6.61 | 12.7 | 0.228 | 0.2856 | 0.2 |
| 81 | 6.68 | 12.7 | 0.206 | 0.2905 | 0.1 |
| 82 | 6.75 | 12.7 | 0.242 | 0.2926 | 0.2 |
| 83 | 6.82 | 12.7 | 0.219 | 0.2959 | 0.1 |
| 84 | 6.87 | 12.6 | 0.235 | 0.3027 | 0.2 |
| 85 | 6.94 | 12.6 | 0.277 | 0.2953 | 0.2 |
| 86 | 7.01 | 12.6 | 0.184 | 0.2906 | 0.1 |
| 87 | 7.07 | 12.6 | 0.190 | 0.2860 | 0.1 |
| 88 | 7.15 | 12.5 | 0.232 | 0.2947 | 0.2 |
| 89 | 7.23 | 12.5 | 0.210 | 0.3109 | 0.1 |
| 90 | 7.34 | 12.5 | 0.344 | 0.3043 | 0.4 |
| 91 | 7.50 | 12.4 | 0.324 | 0.2938 | 0.3 |
| 92 | 7.59 | 12.4 | 0.392 | 0.3007 | 0.4 |
| 93 | 7.68 | 12.3 | 0.423 | 0.2995 | 0.6 |
| 94 | 7.79 | 12.3 | 0.302 | 0.3016 | 0.3 |
| 95 | 7.88 | 12.3 | 0.324 | 0.2975 | 0.3 |
| 96 | 7.97 | 12.2 | 0.250 | 0.2910 | 0.2 |
| 97 | 8.04 | 12.2 | 0.294 | 0.2919 | 0.3 |
| 98 | 8.15 | 12.1 | 0.335 | 0.2779 | 0.3 |
| 99 | 8.24 | 12.1 | 0.235 | 0.2749 | 0.2 |
| 100 | 8.34 | 12.1 | 0.258 | 0.2717 | 0.2 |
| 101 | 8.44 | 12.0 | 0.326 | 0.2463 | 0.5 |
| 102 | 8.51 | 12.0 | 0.344 | 0.2485 | 0.4 |
| 103 | 8.57 | 12.0 | 0.319 | 0.2511 | 0.4 |
| 104 | 8.66 | 11.9 | 0.364 | 0.2719 | 0.6 |
| 105 | 8.75 | 11.9 | 0.615 | 0.2822 | 1.9 |
| 106 | 8.89 | 11.8 | 0.906 | 0.2763 | 4.3 |
| 107 | 9.10 | 11.7 | 0.609 | 0.2991 | 1.8 |
| 108 | 9.26 | 11.7 | 0.405 | 0.2947 | 0.7 |
| 109 | 9.35 | 11.6 | 0.424 | 0.2857 | 1.5 |
| 110 | 9.43 | 11.6 | 0.576 | 0.2809 | 2.2 |
| 111 | 9.57 | 11.5 | 0.776 | 0.2844 | 2.1 |
| 112 | 9.75 | 11.5 | 1.268 | 0.2801 | 7.6 |
| 113 | 9.97 | 11.4 | 0.733 | 0.2455 | 1.9 |
| 114 | 10.21 | 11.2 | 0.297 | 0.2675 | 0.3 |
| 115 | 10.31 | 11.2 | 0.375 | 0.2835 | 0.4 |
| 116 | 10.41 | 11.1 | 0.535 | 0.2920 | 0.7 |
| 117 | 10.56 | 11.1 | 0.800 | 0.3312 | 1.8 |
| 118 | 10.98 | 10.9 | 0.258 | 0.3207 | 0.2 |
| 119 | 11.18 | 10.8 | 0.439 | 0.3601 | 0.4 |
| 120 | 11.27 | 10.7 | 0.582 | 0.3501 | 1.2 |
| 121 | 11.55 | 10.6 | 0.620 | 0.3113 | 1.0 |
| 122 | 11.82 | 10.5 | 1.461 | 0.3642 | 4.1 |
| 123 | 12.26 | 10.2 | 0.754 | 0.3469 | 1.2 |
| 124 | 12.66 | 10.0 | 0.462 | 0.4013 | 0.4 |
| 125 | 12.81 | 10.0 | 0.348 | 0.3805 | 0.2 |
| 126 | 12.91 | 9.9 | 0.349 | 0.3784 | 0.2 |
| 127 | 13.08 | 9.8 | 0.153 | 0.4146 | 0.0 |
| 128 | 13.13 | 9.8 | 0.141 | 0.4197 | 0.0 |
| 129 | 13.24 | 9.7 | 0.120 | 0.4263 | 0.0 |
| 130 | 13.32 | 9.7 | 0.239 | 0.4361 | 0.1 |
| 131 | 13.41 | 9.7 | 0.225 | 0.4648 | 0.1 |
| 132 | 13.49 | 9.6 | 0.418 | 0.4857 | 0.4 |
| 133 | 13.74 | 9.5 | 0.156 | 0.5034 | 0.0 |
| 134 | 13.86 | 9.4 | 0.168 | 0.4839 | 0.0 |
| 135 | 13.94 | 9.4 | 0.167 | 0.4768 | 0.0 |
| 136 | 14.09 | 9.3 | 0.575 | 0.4944 | 0.4 |
| 137 | 14.53 | 9.1 | 1.145 | 0.6352 | 1.2 |
| 138 | 14.90 | 8.9 | 0.619 | 0.6594 | 0.4 |
| 139 | 15.23 | 8.7 | 0.390 | 0.4648 | 0.2 |
| 140 | 15.57 | 8.5 | 0.216 | 0.4645 | 0.1 |
| 141 | 15.67 | 8.5 | 0.276 | 0.4547 | 0.1 |
| 142 | 15.80 | 8.4 | 0.338 | 0.4360 | 0.2 |
| 143 | 15.99 | 8.3 | 0.485 | 0.4550 | 0.4 |
| 144 | 16.12 | 8.3 | 0.704 | 0.4977 | 0.8 |
| 145 | 16.33 | 8.1 | 0.755 | 0.5800 | 1.3 |
| 146 | 16.54 | 8.0 | 0.520 | 0.5453 | 0.3 |
| 147 | 16.77 | 7.9 | 0.618 | 0.5711 | 0.7 |
| 148 | 16.92 | 7.8 | 0.502 | 0.5594 | 0.3 |
| 149 | 17.25 | 7.7 | 1.022 | 0.6283 | 1.4 |
| 150 | 17.57 | 7.5 | 1.190 | 0.6406 | 1.4 |
| 151 | 17.98 | 7.3 | 0.581 | 0.6390 | 0.3 |
| 152 | 18.18 | 7.2 | 0.440 | 0.6114 | 0.2 |
| 153 | 18.38 | 7.1 | 0.522 | 0.5644 | 0.3 |
| 154 | 18.55 | 7.0 | 0.325 | 0.5721 | 0.1 |
| 155 | 18.74 | 6.9 | 0.628 | 0.5256 | 0.5 |
| 156 | 18.90 | 6.9 | 0.518 | 0.5323 | 0.4 |
| 157 | 19.29 | 6.7 | 1.767 | 0.4764 | 4.5 |
| 158 | 20.16 | 6.3 | 2.956 | 0.5426 | 6.7 |
| 159 | 21.08 | 5.8 | 1.728 | 0.5986 | 2.2 |
| 160 | 21.45 | 5.7 | 0.915 | 0.7342 | 0.5 |
| 161 | 21.69 | 5.6 | 0.887 | 0.6572 | 0.5 |
| 162 | 21.91 | 5.5 | 0.645 | 0.6470 | 0.3 |
| 163 | 22.15 | 5.4 | 0.836 | 0.6007 | 0.4 |
| 164 | 22.39 | 5.3 | 0.939 | 0.6468 | 0.5 |
| 165 | 22.71 | 5.1 | 1.021 | 0.6424 | 0.6 |
| 166 | 22.91 | 5.1 | 0.931 | 0.6456 | 0.5 |
| 167 | 23.22 | 4.9 | 1.378 | 0.6747 | 1.0 |
| 168 | 23.63 | 4.8 | 1.528 | 0.7694 | 1.4 |
| 169 | 25.03 | 4.2 | 0.362 | 0.3246 | 0.1 |
| 170 | 25.13 | 4.2 | 0.286 | 0.3220 | 0.1 |
| 171 | 25.27 | 4.2 | 0.224 | 0.2729 | 0.1 |
| 172 | 25.37 | 4.1 | 0.372 | 0.2433 | 0.3 |
| 173 | 25.49 | 4.1 | 0.335 | 0.2419 | 0.2 |
| 174 | 25.62 | 4.0 | 0.313 | 0.2363 | 0.1 |
| 175 | 25.72 | 4.0 | 0.447 | 0.2407 | 0.3 |
| 176 | 25.88 | 3.9 | 0.400 | 0.2898 | 0.2 |
| 177 | 26.05 | 3.9 | 0.377 | 0.2988 | 0.1 |
| 178 | 26.28 | 3.8 | 0.445 | 0.2897 | 0.2 |
| 179 | 26.45 | 3.7 | 0.661 | 0.2493 | 0.5 |
| 180 | 26.75 | 3.6 | 0.756 | 0.2444 | 0.7 |

The heat capacity comes to 1.99 MJ/(m³ K), and the last column to 0.132 W/(m K). The mean mode moves at 0.41 km/s and has a width of 0.30 THz, against a mean spacing between branches of 27.11/180 = 0.15 THz. Weighted by the particle conductivity, the median speed is 1.21 km/s, the median lifetime 0.59 ps and the median mean free path 0.67 nm.

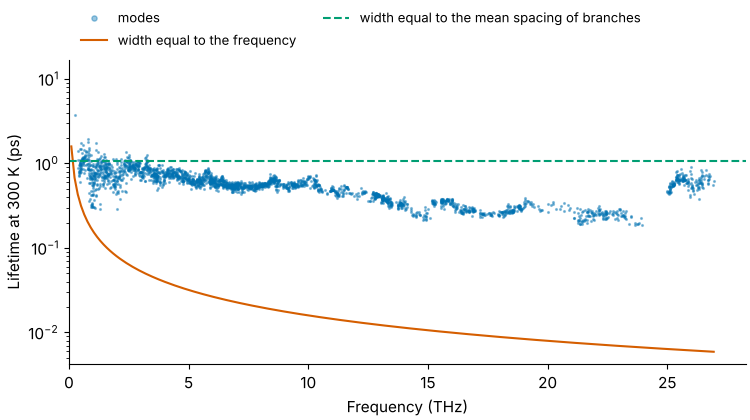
The lifetimes at 300 K of 2,500 modes of S1401, picked at random from the mesh's distinct wave vectors. Modes below the dashed line overlap their neighbours, as do some above it where branches crowd. Below the solid line a mode would hardly oscillate, and none of those drawn lies there.

#### The conductivity

Conductivities are in W/(m K). x, y and z are the Cartesian axes in which the conventional cell's unit vectors are a = (1.000, 0.000, 0.000), b = (0.160, 0.987, 0.000), c = (0.248, −0.011, 0.969).

| T (K) | xx | yy | zz | yz | xz | xy | Mean as particles | Mean between branches | Mean in total | Width ÷ frequency, capped at 100%, mean by heat capacity |
| --- | --- | --- | --- | --- | --- | --- | --- | --- | --- | --- |
| 50 | 0.347 | 0.355 | 0.330 | 0.035 | −0.011 | −0.089 | 0.252 | 0.092 | 0.344 | 2.1% |
| 100 | 0.391 | 0.429 | 0.402 | 0.128 | −0.078 | −0.108 | 0.190 | 0.217 | 0.407 | 3.1% |
| 150 | 0.451 | 0.511 | 0.489 | 0.189 | −0.116 | −0.135 | 0.169 | 0.315 | 0.483 | 4.0% |
| 200 | 0.500 | 0.572 | 0.551 | 0.222 | −0.134 | −0.148 | 0.154 | 0.386 | 0.541 | 4.9% |
| 300 | 0.569 | 0.645 | 0.624 | 0.242 | −0.144 | −0.153 | 0.132 | 0.481 | 0.613 | 6.8% |
| 400 | 0.609 | 0.681 | 0.658 | 0.236 | −0.141 | −0.147 | 0.112 | 0.537 | 0.649 | 8.7% |
| 500 | 0.635 | 0.698 | 0.675 | 0.223 | −0.135 | −0.138 | 0.097 | 0.573 | 0.669 | 10.6% |
| 600 | 0.652 | 0.709 | 0.685 | 0.210 | −0.127 | −0.130 | 0.084 | 0.598 | 0.682 | 12.5% |
| 750 | 0.671 | 0.719 | 0.695 | 0.191 | −0.117 | −0.118 | 0.070 | 0.625 | 0.695 | 15.2% |
| 900 | 0.686 | 0.726 | 0.703 | 0.175 | −0.108 | −0.109 | 0.060 | 0.645 | 0.705 | 17.9% |

At 300 K the principal values are 0.393, 0.462 and 0.983, and the terms between branches give 79% of the mean. From 300 to 600 K the mean goes as T to the power 0.15, where particles with a classical heat capacity would give −1. The value at 50 K hangs on few modes, and is the least sure.

With the heat capacity C, the mean conductivity gives the diffusivity κ/C, which sets how fast a change of temperature spreads, and the effusivity √(κC), which sets how much heat a surface takes up.

| T (K) | κ (W/(m K)) | C (MJ/(m³ K)) | Diffusivity (mm²/s) | Effusivity (W √s/(m² K)) |
| --- | --- | --- | --- | --- |
| 100 | 0.407 | 1.05 | 0.389 | 650 |
| 300 | 0.613 | 1.99 | 0.308 | 1100 |
| 600 | 0.682 | 2.34 | 0.292 | 1260 |

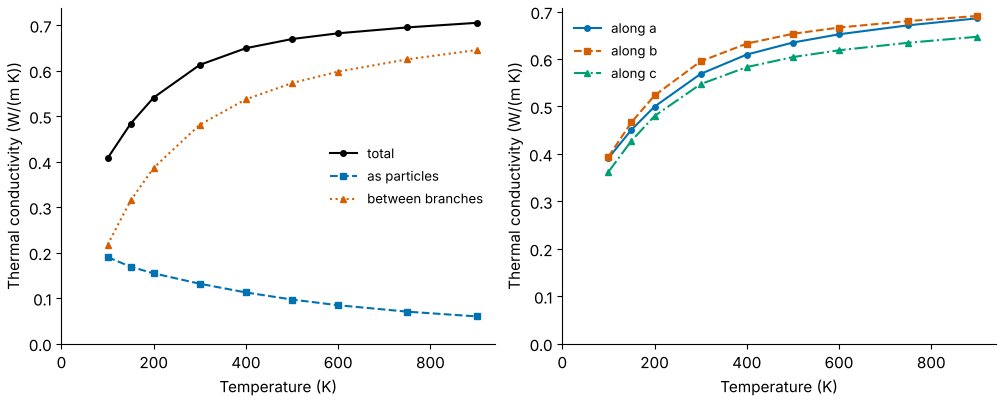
The lattice's thermal conductivity of S1401, from the first run (on a mesh, with Lorentzian lines), as the mean over directions with its two parts (left), and in total along the conventional cell's axes (right).

#### Which phonons carry it

| Frequency (THz) | Particle conductivity at 300 K (mW/(m K)) |
| --- | --- |
| 0.00 to 1.35 | 22.7 |
| 1.35 to 2.70 | 13.8 |
| 2.70 to 4.05 | 6.4 |
| 4.05 to 5.40 | 7.3 |
| 5.40 to 6.75 | 4.9 |
| 6.75 to 8.10 | 3.9 |
| 8.10 to 9.45 | 14.4 |
| 9.45 to 10.80 | 15.3 |
| 10.80 to 12.15 | 7.4 |
| 12.15 to 13.50 | 2.1 |
| 13.50 to 14.85 | 2.2 |
| 14.85 to 16.20 | 2.1 |
| 16.20 to 17.55 | 4.3 |
| 17.55 to 18.90 | 2.5 |
| 18.90 to 20.25 | 8.7 |
| 20.25 to 21.60 | 5.6 |
| 21.60 to 22.95 | 2.8 |
| 22.95 to 24.30 | 2.4 |
| 24.30 to 25.65 | 0.8 |
| 25.65 to 27.00 | 2.0 |

| Mean free path up to (nm) | Share of the particle conductivity |
| --- | --- |
| 0.12 | 1.4% |
| 0.24 | 10.9% |
| 0.48 | 37.4% |
| 0.96 | 65.1% |
| 1.9 | 83.9% |
| 3.9 | 90.1% |
| 7.7 | 93.9% |

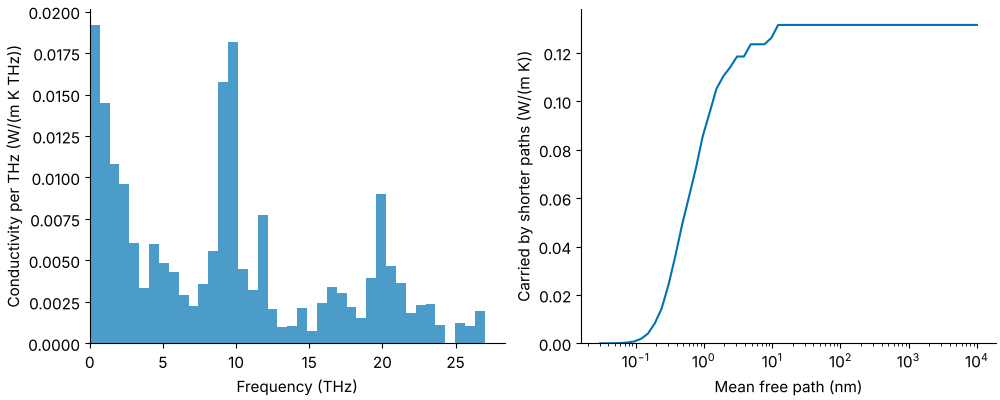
Which phonons of S1401 carry the particle part of the conductivity at 300 K, by frequency (left) and accumulated over mean free path (right). Half of it comes from under 8.9 THz, and half from paths shorter than 0.67 nm.

Walls a distance L apart add a rate of about v/L to each mode. This is the mean conductivity with them, taking the terms between branches as unchanged, beside that of an isotopically pure crystal.

| T (K) | Large crystal | L = 10 nm | L = 30 nm | L = 100 nm | L = 1,000 nm | No isotopes |
| --- | --- | --- | --- | --- | --- | --- |
| 100 | 0.407 | 0.358 | 0.382 | 0.397 | 0.406 | 0.409 |
| 300 | 0.613 | 0.599 | 0.607 | 0.611 | 0.612 | 0.613 |
| 600 | 0.682 | 0.677 | 0.680 | 0.681 | 0.682 | 0.682 |

#### Convergence

At 300 K, as means over directions in W/(m K):

| Run | Wave vectors | Range of the constants (Å) | As particles | Between branches | Total |
| --- | --- | --- | --- | --- | --- |
| Main | 64 | 5.51 | 0.132 | 0.481 | 0.613 |
| Coarser mesh | 27 | 5.51 | 0.119 | 0.475 | 0.594 |
| Coarser mesh and shorter range | 27 | 4.52 | 0.114 | 0.476 | 0.590 |

The runs' differences give an error bar on the mean at 300 K. Where the finer mesh gives more, what a mesh misses is taken to go as its spacing.

| Source | Arithmetic | Change (W/(m K)) |
| --- | --- | --- |
| Mesh, carried on to an endless one | (0.613 − 0.594)/(∛(64/27) − 1) | 0.057 |
| Range of the constants | 0.590 − 0.594 | −0.004 |

The root of the sum of their squares is 0.057 W/(m K).

A finite mesh misses the longest sound waves, and relaxation times treat collisions that keep the crystal momentum as if they resisted the flow. Both tend to make the value too low, and leaving out four-phonon scattering and defects makes it too high.

### The polymorph's values

At 300 K the mean is 0.61 ± 0.06 W/(m K). That bar is the mean's alone, and covers the mesh and the range of the third-order constants, but those constants weren't tested against DFT for S1401. It doesn't cover the harmonic supercell's size, four-phonon scattering, the shift of frequencies with temperature or defects, which may matter more.

At 300 K S1401 conducts 0.569, 0.595 and 0.547 W/(m K) along its conventional axes a, b and c. Half of its particle part comes from mean free paths under 0.67 nm, and grains of 30 nm would bring the mean down to 0.607 W/(m K).

With the force constants interpolated between the supercell's own wave vectors, S1401 has imaginary modes down to 0.27i THz, which are left out of any sum that meets them. At q = (1/8, 0, 1/8) in the conventional cell's reciprocal axes, interpolation gives 0.27i THz, and a supercell that holds that wave vector gives 0.27 THz. So that mode is an artefact of the interpolation. For Tl in S1401 63% of the rms force isn't harmonic at 300 K, so that element's motion is rough from there. No separate long-range electric term is added to the phonons, so the splitting of longitudinal from transverse optical modes is missing at Γ and rough near it. The values are for a perfect crystal, and assume that the phase survives at each temperature.

The terms between branches here have Lorentzian lines, which overstate the pairs of modes that lie far apart in frequency. A rough test took the modes as damped oscillators instead, with 16 wave vectors, a small supercell and the widths found before. At 300 K it lowers the mean conductivity of S1401 by 6%, or 10% in the worst direction. So the values with Lorentzians are probably too high by about that much, which their bars don't cover.

Further known sources of error: the Lorentzian lines, which overstate the terms between branches; the mesh of k-points or wave vectors.

## Inelastic neutron scattering of polymorph S1401

The phonons here are calculated in the learned interatomic potential that was used for the structure search.

A neutron that creates a phonon loses that phonon's energy, so the scattering at each momentum transfer Q maps the spectrum. For one mode of angular frequency ω and eigenvector e, the strength is |Σ b·exp(−Q·U·Q/2)·(Q·e)/√m|²·(n + 1)·ħ/(2ω). Σ runs over the primitive cell's N atoms, b is the natural element's coherent scattering length in pymatgen's table, U the atom's mean square displacement, m its mass and n the mode's occupation. The dynamical matrix is taken at Q with the atoms' positions in its phases, so e already holds the phase factor through which the atoms interfere. S(Q, E) is the sum of the strengths in an energy bin, averaged over the directions of Q, and divided by N and by the bin's width. Modes under 0.1 THz are left out.

### Polymorph S1401

The phonons are the learned potential's, from a supercell of 2580 atoms. In each of 40 shells of Q, 0.25 1/Å thick, 100 vectors were drawn at random. The table gives S(Q, E) in thousandths of fm² per meV and atom, averaged over ranges of Q in 1/Å. Empty rows are skipped. Below the optical modes the scattering comes from few of the vectors, and is the least sure. Warming fills the low modes, but its thermal factor also weakens every one-phonon line, so the warm spectrum can lie under the cold one at high energies.

| Energy (meV) | 20 K, Q 0 to 2 | 20 K, Q 2 to 4 | 20 K, Q 4 to 6 | 20 K, Q 6 to 8 | 20 K, Q 8 to 10 | 300 K, Q 2 to 10 |
| --- | --- | --- | --- | --- | --- | --- |
| 0.0 to 2.6 | 6.1 | 46.4 | 113.8 | 204.3 | 282.1 | 378.2 |
| 2.6 to 5.2 | 6.6 | 53.5 | 137.2 | 238.3 | 353.7 | 436.6 |
| 5.2 to 7.8 | 4.0 | 36.4 | 96.0 | 172.8 | 247.8 | 277.4 |
| 7.8 to 10.4 | 2.8 | 25.3 | 63.7 | 123.5 | 173.1 | 167.8 |
| 10.4 to 13.0 | 2.0 | 17.2 | 47.1 | 87.1 | 122.6 | 94.7 |
| 13.0 to 15.5 | 1.8 | 15.2 | 40.9 | 75.4 | 101.7 | 69.0 |
| 15.5 to 18.1 | 1.4 | 12.5 | 33.7 | 60.8 | 82.4 | 54.4 |
| 18.1 to 20.7 | 1.6 | 15.7 | 40.7 | 73.9 | 100.0 | 61.8 |
| 20.7 to 23.3 | 2.1 | 20.0 | 53.4 | 96.8 | 134.7 | 74.2 |
| 23.3 to 25.9 | 2.5 | 22.3 | 57.8 | 102.5 | 140.4 | 74.1 |
| 25.9 to 28.5 | 2.4 | 20.6 | 54.0 | 100.2 | 131.7 | 64.7 |
| 28.5 to 31.1 | 1.9 | 16.6 | 42.1 | 74.2 | 102.3 | 46.6 |
| 31.1 to 33.7 | 1.7 | 16.0 | 37.2 | 68.0 | 98.5 | 42.6 |
| 33.7 to 36.3 | 2.0 | 15.5 | 37.3 | 66.5 | 95.8 | 40.3 |
| 36.3 to 38.9 | 1.0 | 8.8 | 20.9 | 37.1 | 54.7 | 23.5 |
| 38.9 to 41.5 | 0.8 | 5.8 | 15.9 | 26.2 | 37.3 | 16.4 |
| 41.5 to 44.1 | 0.9 | 7.4 | 18.2 | 31.3 | 45.1 | 19.5 |
| 44.1 to 46.6 | 0.8 | 4.8 | 12.0 | 20.2 | 30.8 | 12.9 |
| 46.6 to 49.2 | 0.6 | 3.6 | 9.5 | 15.7 | 21.4 | 9.4 |
| 49.2 to 51.8 | 0.3 | 2.2 | 4.5 | 9.3 | 12.0 | 5.2 |
| 51.8 to 54.4 | 1.3 | 7.2 | 17.9 | 30.6 | 50.9 | 19.3 |
| 54.4 to 57.0 | 1.2 | 7.6 | 18.6 | 31.3 | 49.0 | 18.8 |
| 57.0 to 59.6 | 0.7 | 4.6 | 10.8 | 21.6 | 29.9 | 11.6 |
| 59.6 to 62.2 | 0.3 | 2.1 | 6.0 | 9.5 | 14.4 | 5.6 |
| 62.2 to 64.8 | 0.7 | 2.8 | 8.2 | 14.5 | 23.6 | 8.4 |
| 64.8 to 67.4 | 0.9 | 4.1 | 12.2 | 19.7 | 31.4 | 11.7 |
| 67.4 to 70.0 | 0.5 | 3.7 | 10.0 | 16.9 | 26.3 | 9.9 |
| 70.0 to 72.6 | 0.3 | 2.3 | 5.7 | 8.8 | 14.9 | 5.6 |
| 72.6 to 75.2 | 0.4 | 2.1 | 5.1 | 9.8 | 16.1 | 5.8 |
| 75.2 to 77.7 | 0.6 | 3.2 | 8.6 | 15.2 | 24.2 | 9.0 |
| 77.7 to 80.3 | 0.4 | 2.1 | 5.7 | 10.1 | 15.6 | 5.9 |
| 80.3 to 82.9 | 0.1 | 0.7 | 1.7 | 2.9 | 3.9 | 1.6 |
| 82.9 to 85.5 | 0.1 | 0.4 | 1.1 | 2.6 | 2.7 | 1.1 |
| 85.5 to 88.1 | 0.1 | 0.9 | 2.6 | 4.2 | 7.3 | 2.5 |
| 88.1 to 90.7 | 0.4 | 2.1 | 5.0 | 10.1 | 15.1 | 5.4 |
| 90.7 to 93.3 | 0.4 | 2.0 | 5.2 | 9.6 | 14.1 | 5.1 |
| 93.3 to 95.9 | 0.3 | 1.8 | 4.8 | 8.6 | 13.5 | 4.7 |
| 95.9 to 98.5 | 0.2 | 1.0 | 2.8 | 5.1 | 7.8 | 2.8 |
| 98.5 to 101.1 | 0.0 | 0.2 | 0.4 | 0.6 | 1.0 | 0.4 |
| 101.1 to 103.7 | 0.2 | 0.7 | 1.5 | 2.9 | 4.1 | 1.4 |
| 103.7 to 106.3 | 0.9 | 4.2 | 10.5 | 18.5 | 28.2 | 9.2 |
| 106.3 to 108.8 | 0.6 | 2.7 | 6.4 | 11.5 | 18.3 | 5.8 |
| 108.8 to 111.4 | 0.3 | 1.5 | 3.7 | 6.7 | 9.7 | 3.2 |
| 111.4 to 114.0 | 0.0 | 0.0 | 0.0 | 0.0 | 0.2 | 0.0 |

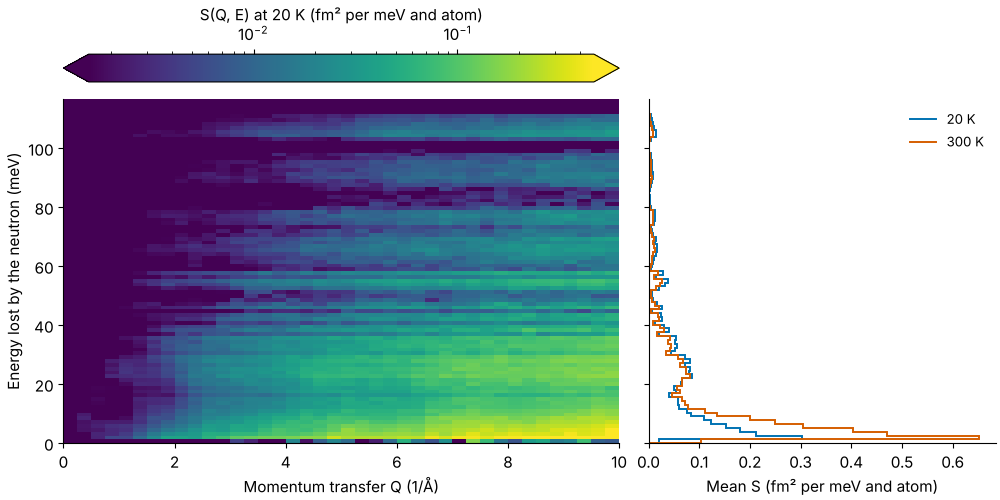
The coherent one-phonon scattering by a powder of S1401 at 20 K (left, on a logarithmic scale), and its mean over Q from 2 to 10 1/Å at two temperatures (right). The speckle comes from sampling 100 vectors in each shell of Q.

These are the peaks of the mean spectrum at 20 K. A peak is a bin, 1.30 meV wide, that stands over three combined standard errors above the dip between it and any higher one. The search starts after the first bin that lies wholly above 0.1 THz, and at most the ten highest are listed. The spectrum is highest at 1.9 meV, with S = 0.3027 ±0.0061, but that bin doesn't pass this test, so the table omits it.

| Energy (meV) | THz | S (fm² per meV and atom) | Standard error of S over ten batches of directions |
| --- | --- | --- | --- |
| 22.7 | 5.48 | 0.0862 | ±0.0012 |
| 27.9 | 6.74 | 0.0822 | ±0.0010 |
| 33.0 | 7.99 | 0.0570 | ±0.0008 |
| 38.2 | 9.24 | 0.0399 | ±0.0011 |
| 42.1 | 10.18 | 0.0265 | ±0.0011 |
| 46.0 | 11.12 | 0.0273 | ±0.0007 |
| 55.1 | 13.32 | 0.0385 | ±0.0006 |
| 57.7 | 13.94 | 0.0278 | ±0.0006 |
| 65.4 | 15.82 | 0.0174 | ±0.0005 |
| 104.3 | 25.22 | 0.0157 | ±0.0002 |

### Limits

As a test, six supercells were drawn from the harmonic phonons' own distribution of displacements, with zero-point motion. This is the rms force that the harmonic constants miss in them, as a share of the whole, at the first of 100, 300 and 600 K where it passes 40%. The test's supercell is smaller than the phonons', and has harmonic constants of its own. A large share need not shift an element's mean frequency much.

| T (K) | All atoms of S1401 | O | K | Rb | Nb | Tl |
| --- | --- | --- | --- | --- | --- | --- |
| 300 | 28% | 26% | 45% | 62% | 26% | 63% |

The bars cover the sampling alone. Incoherent scattering, absorption, scattering by several phonons and the modes' widths are left out, as is which Q and E an instrument can reach. With the force constants interpolated between the supercell's own wave vectors, S1401 has imaginary modes down to 0.27i THz, which are left out of any sum that meets them. At q = (1/8, 0, 1/8) in the conventional cell's reciprocal axes, interpolation gives 0.27i THz, and a supercell that holds that wave vector gives 0.27 THz. So that mode is an artefact of the interpolation. For Tl in S1401 63% of the rms force isn't harmonic at 300 K, so that element's motion is rough from there. No separate long-range electric term is added to the phonons, so the splitting of longitudinal from transverse optical modes is missing at Γ and rough near it.

## Powder patterns and thermal motion of polymorph S1401

DFT here is VASP in r²SCAN+rVV10.

The phonons here are calculated in the learned interatomic potential that was used for the structure search.

A powder pattern is how a laboratory would recognise the phase. The lines' places follow from the cell by Bragg's law, λ = 2d sin θ, and their strengths from the structure factor F = Σ f·exp(−2π² g·U·g)·exp(2πi g·r), summed over the atoms. Here g is the reciprocal vector of length 1/d, r an atom's place, U its tensor of mean square displacements, and f its scattering strength. For X-rays f starts at the atomic number and falls with sin θ/λ, and for neutrons it's a fixed length, which doesn't grow with the atomic number. Both come from standard tables for neutral, natural atoms. The wavelength is set to λ = 1.5406 Å (copper Kα₁) throughout.

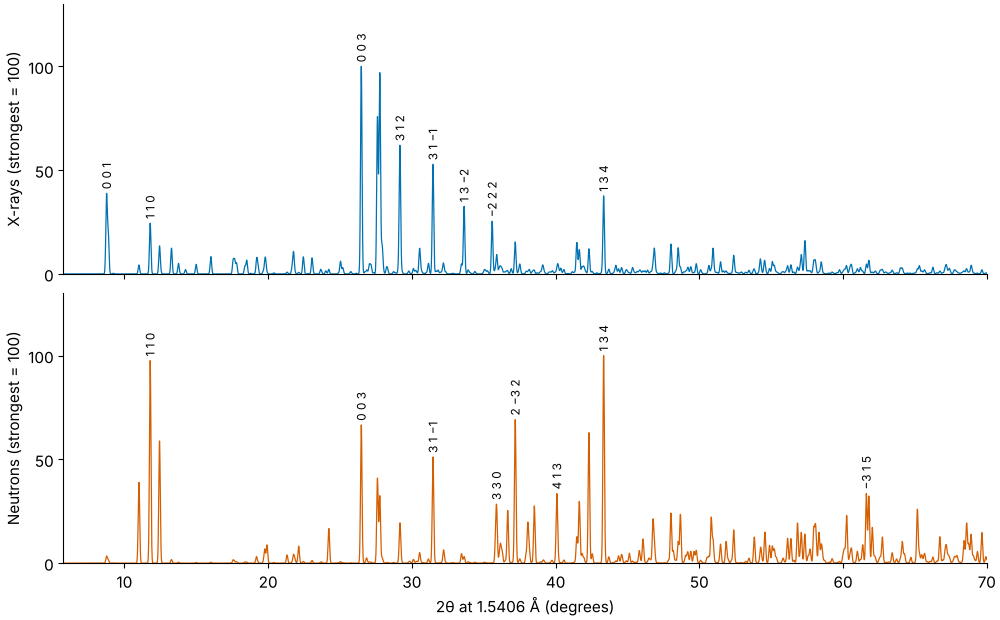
The calculated powder pattern of S1401, for X-rays (top) and neutrons (bottom). Lines are given a full width of 0.12°, and some strong peaks are labelled, in the conventional cell of S1401, by the reflection that adds the most at their top.

### Polymorph S1401

DFT's static cell, in P1, has a = 9.961, b = 10.057 and c = 10.352 Å, with α = 87.9°, β = 75.5° and γ = 80.7°. The thermal strain comes from the learned potential's phonons in twelve strained cells. To first order it is the elastic compliance times Σ E·γ/V, where E is a mode's energy with its zero-point part, γ its Grüneisen tensor and V the volume. At 300 K that gives 0.59%, 0.24% and 0.77% along a, b and c. The cell then has a = 10.020, b = 10.081 and c = 10.432 Å, with α = 88.1°, β = 75.3° and γ = 81.0°, which is 1.6% larger in volume. The fractional coordinates are left as DFT's.

#### Thermal motion

An atom of mass m has U = Σ E·e·e*/(m·ω²), averaged over the mesh's wave vectors and summed over the branches, where E is a mode's energy with its zero-point part and e the atom's part of its eigenvector. These come from the learned potential's harmonic phonons, on a mesh of 6×6×6. A finite mesh misses a little of the longest waves' motion. At 300 K the distinct sites have the following, in Å², with B = 8π²U for the mean.

| Element and Wyckoff letter | x | y | z | Least U | Middle | Greatest | Mean U | B |
| --- | --- | --- | --- | --- | --- | --- | --- | --- |
| O a | 0.2744 | 0.1768 | 0.9556 | 0.0078 | 0.0213 | 0.0260 | 0.0184 | 1.45 |
| O a | 0.7233 | 0.8353 | 0.0591 | 0.0077 | 0.0201 | 0.0229 | 0.0169 | 1.33 |
| O a | 0.5963 | 0.2839 | 0.7260 | 0.0098 | 0.0176 | 0.0255 | 0.0176 | 1.39 |
| O a | 0.3955 | 0.7144 | 0.2781 | 0.0098 | 0.0173 | 0.0277 | 0.0183 | 1.44 |
| O a | 0.3405 | 0.4297 | 0.6993 | 0.0106 | 0.0112 | 0.0193 | 0.0137 | 1.08 |
| O a | 0.6544 | 0.5690 | 0.3026 | 0.0101 | 0.0109 | 0.0169 | 0.0126 | 1.00 |
| O a | 0.4058 | 0.8223 | 0.8658 | 0.0066 | 0.0102 | 0.0201 | 0.0123 | 0.97 |
| O a | 0.5931 | 0.1784 | 0.1324 | 0.0068 | 0.0102 | 0.0218 | 0.0130 | 1.02 |
| O a | 0.7920 | 0.0808 | 0.9108 | 0.0072 | 0.0111 | 0.0185 | 0.0122 | 0.97 |
| O a | 0.2115 | 0.9190 | 0.0891 | 0.0070 | 0.0112 | 0.0188 | 0.0123 | 0.97 |
| O a | 0.5560 | 0.3669 | 0.4545 | 0.0063 | 0.0112 | 0.0130 | 0.0102 | 0.80 |
| O a | 0.4382 | 0.6298 | 0.5462 | 0.0062 | 0.0105 | 0.0129 | 0.0099 | 0.78 |
| O a | 0.6103 | 0.8297 | 0.6069 | 0.0084 | 0.0210 | 0.0240 | 0.0178 | 1.40 |
| O a | 0.0482 | 0.5096 | 0.7133 | 0.0082 | 0.0223 | 0.0250 | 0.0185 | 1.46 |
| O a | 0.9385 | 0.9466 | 0.3862 | 0.0096 | 0.0189 | 0.0308 | 0.0198 | 1.56 |
| O a | 0.7223 | 0.3772 | 0.9494 | 0.0087 | 0.0167 | 0.0260 | 0.0171 | 1.35 |
| O a | 0.6783 | 0.0956 | 0.3680 | 0.0103 | 0.0109 | 0.0186 | 0.0133 | 1.05 |
| O a | 0.9844 | 0.2339 | 0.9664 | 0.0094 | 0.0103 | 0.0169 | 0.0122 | 0.96 |
| O a | 0.7346 | 0.4835 | 0.5422 | 0.0073 | 0.0109 | 0.0193 | 0.0125 | 0.99 |
| O a | 0.9290 | 0.8412 | 0.7979 | 0.0076 | 0.0105 | 0.0223 | 0.0134 | 1.06 |
| O a | 0.1266 | 0.7526 | 0.5704 | 0.0071 | 0.0114 | 0.0212 | 0.0133 | 1.05 |
| O a | 0.5333 | 0.5822 | 0.7600 | 0.0069 | 0.0116 | 0.0230 | 0.0138 | 1.09 |
| O a | 0.8926 | 0.0342 | 0.1222 | 0.0064 | 0.0106 | 0.0126 | 0.0099 | 0.78 |
| O a | 0.7754 | 0.2990 | 0.2158 | 0.0063 | 0.0109 | 0.0133 | 0.0102 | 0.80 |
| O a | 0.9481 | 0.4979 | 0.2941 | 0.0081 | 0.0202 | 0.0221 | 0.0168 | 1.33 |
| O a | 0.3823 | 0.1723 | 0.3889 | 0.0086 | 0.0203 | 0.0252 | 0.0180 | 1.42 |
| O a | 0.2748 | 0.6193 | 0.0498 | 0.0089 | 0.0171 | 0.0208 | 0.0156 | 1.23 |
| O a | 0.0539 | 0.0466 | 0.6119 | 0.0095 | 0.0184 | 0.0325 | 0.0201 | 1.59 |
| O a | 0.0163 | 0.7671 | 0.0378 | 0.0093 | 0.0104 | 0.0187 | 0.0128 | 1.01 |
| O a | 0.3177 | 0.9018 | 0.6298 | 0.0106 | 0.0110 | 0.0177 | 0.0131 | 1.03 |
| O a | 0.0699 | 0.1553 | 0.2070 | 0.0071 | 0.0106 | 0.0208 | 0.0128 | 1.01 |
| O a | 0.2586 | 0.5141 | 0.4580 | 0.0069 | 0.0108 | 0.0206 | 0.0128 | 1.01 |
| O a | 0.4608 | 0.4162 | 0.2394 | 0.0070 | 0.0119 | 0.0211 | 0.0133 | 1.05 |
| O a | 0.8725 | 0.2471 | 0.4284 | 0.0071 | 0.0115 | 0.0198 | 0.0128 | 1.01 |
| O a | 0.2235 | 0.7013 | 0.7851 | 0.0063 | 0.0103 | 0.0131 | 0.0099 | 0.78 |
| O a | 0.1091 | 0.9675 | 0.8789 | 0.0064 | 0.0106 | 0.0129 | 0.0100 | 0.79 |
| K a | 0.4315 | 0.3699 | 0.9814 | 0.0166 | 0.0200 | 0.0256 | 0.0208 | 1.64 |
| K a | 0.6658 | 0.8331 | 0.3323 | 0.0144 | 0.0223 | 0.1645 | 0.0671 | 5.30 |
| K a | 0.1586 | 0.3268 | 0.3476 | 0.0121 | 0.0163 | 0.1264 | 0.0516 | 4.07 |
| K a | 0.1020 | 0.6998 | 0.3035 | 0.0186 | 0.0231 | 0.0269 | 0.0229 | 1.80 |
| Rb a | 0.5034 | 0.0028 | 0.9927 | 0.0089 | 0.0139 | 0.1991 | 0.0740 | 5.84 |
| Rb a | 0.5812 | 0.6343 | 0.0154 | 0.0130 | 0.0188 | 0.0193 | 0.0171 | 1.35 |
| Rb a | 0.9063 | 0.3018 | 0.6931 | 0.0141 | 0.0192 | 0.0208 | 0.0180 | 1.42 |
| Rb a | 0.0145 | 0.4962 | 0.9994 | 0.0113 | 0.0243 | 0.1761 | 0.0706 | 5.57 |
| Nb a | 0.5421 | 0.2355 | 0.3144 | 0.0059 | 0.0073 | 0.0127 | 0.0086 | 0.68 |
| Nb a | 0.4537 | 0.7628 | 0.6849 | 0.0057 | 0.0070 | 0.0130 | 0.0086 | 0.68 |
| Nb a | 0.5460 | 0.4362 | 0.6435 | 0.0062 | 0.0088 | 0.0117 | 0.0089 | 0.70 |
| Nb a | 0.4495 | 0.5617 | 0.3568 | 0.0062 | 0.0088 | 0.0116 | 0.0089 | 0.70 |
| Nb a | 0.8787 | 0.9020 | 0.9810 | 0.0059 | 0.0068 | 0.0127 | 0.0085 | 0.67 |
| Nb a | 0.7894 | 0.4299 | 0.3583 | 0.0060 | 0.0075 | 0.0122 | 0.0086 | 0.68 |
| Nb a | 0.8832 | 0.1014 | 0.3103 | 0.0065 | 0.0088 | 0.0116 | 0.0090 | 0.71 |
| Nb a | 0.7808 | 0.2277 | 0.0289 | 0.0061 | 0.0085 | 0.0105 | 0.0084 | 0.66 |
| Nb a | 0.2092 | 0.5709 | 0.6408 | 0.0060 | 0.0074 | 0.0130 | 0.0088 | 0.69 |
| Nb a | 0.1220 | 0.0998 | 0.0238 | 0.0061 | 0.0068 | 0.0120 | 0.0083 | 0.66 |
| Nb a | 0.2196 | 0.7722 | 0.9721 | 0.0061 | 0.0083 | 0.0107 | 0.0084 | 0.66 |
| Nb a | 0.1132 | 0.8973 | 0.6924 | 0.0066 | 0.0087 | 0.0122 | 0.0092 | 0.72 |
| Tl a | 0.3551 | 0.1596 | 0.6712 | 0.0204 | 0.0406 | 0.1152 | 0.0588 | 4.64 |
| Tl a | 0.8547 | 0.6814 | 0.6279 | 0.0172 | 0.0247 | 0.1188 | 0.0536 | 4.23 |
| Tl a | 0.7542 | 0.0335 | 0.6443 | 0.0194 | 0.0320 | 0.0454 | 0.0323 | 2.55 |
| Tl a | 0.2436 | 0.9652 | 0.3568 | 0.0190 | 0.0297 | 0.0358 | 0.0282 | 2.22 |

| T (K) | Mean U of O | Mean U of K | Mean U of Rb | Mean U of Nb | Mean U of Tl |
| --- | --- | --- | --- | --- | --- |
| 0 | 0.0038 | 0.0051 | 0.0035 | 0.0013 | 0.0026 |
| 100 | 0.0062 | 0.0144 | 0.0154 | 0.0032 | 0.0146 |
| 200 | 0.0100 | 0.0273 | 0.0301 | 0.0059 | 0.0288 |
| 300 | 0.0141 | 0.0406 | 0.0449 | 0.0087 | 0.0432 |
| 400 | 0.0183 | 0.0539 | 0.0598 | 0.0115 | 0.0575 |
| 600 | 0.0270 | 0.0806 | 0.0896 | 0.0171 | 0.0863 |
| 900 | 0.0402 | 0.1208 | 0.1343 | 0.0256 | 0.1294 |

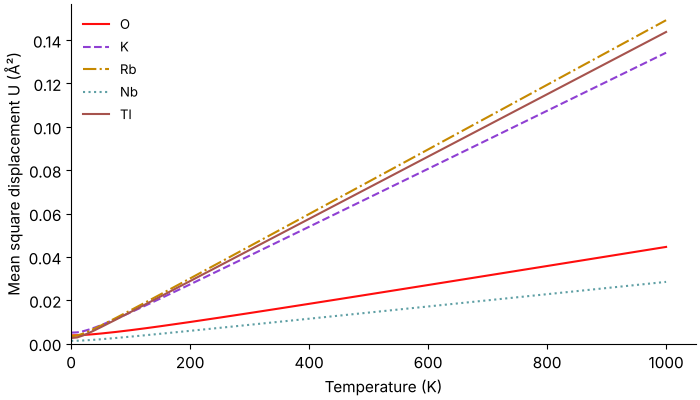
The harmonic mean square displacement along one direction in S1401, averaged over directions and over each element's atoms. What remains at 0 K is zero-point motion.

#### The strongest X-ray line, worked through

For 0 0 3, d = 3.3634 Å, so 2θ = 26.48° and sin θ/λ = 0.1487 per Å. Each element's sum is over its atoms in the calculated cell of 60, and holds their phases and thermal factors.

| Element | f (electrons) | Sum, real part | Imaginary part |
| --- | --- | --- | --- |
| O | 6.49 | 1.754 | 0.195 |
| K | 15.28 | 3.483 | −0.637 |
| Rb | 31.73 | 3.481 | 0.629 |
| Nb | 34.96 | 10.635 | 0.122 |
| Tl | 73.01 | 3.253 | −0.456 |

Adding f times each sum gives |F| = 784.5 electrons. The line's strength is |F|² times the number of equivalent reflections, 2, times the Lorentz and polarisation factor (1 + cos²2θ)/(sin²θ·cos θ) = 35.3. Neutrons have the same form without the factor 1 + cos²2θ.

#### Lines

From 2θ = 3.1° to 70°, 256 distinct reflections reach 1% of the strongest for X-rays or for neutrons. These are the 150 strongest. Reflections that overlap are listed apart.

| h k l | d (Å) | 2θ (°) | Equivalents | X-ray F (electrons) | X-ray strength (strongest = 100) | Neutron F (fm) | Neutron strength (strongest = 100) |
| --- | --- | --- | --- | --- | --- | --- | --- |
| 0 0 1 | 10.0902 | 8.76 | 2 | 154.3 | 37.3 | 11.4 | 3.4 |
| 0 1 0 | 9.9572 | 8.87 | 2 | 113.0 | 19.5 | 7.8 | 1.5 |
| 1 0 1 | 8.0294 | 11.01 | 2 | 66.0 | 4.3 | 49.0 | 39.8 |
| 1 1 0 | 7.4985 | 11.79 | 2 | 168.9 | 24.5 | 83.1 | 100.0 |
| 0 1 −1 | 7.1086 | 12.44 | 2 | 130.8 | 13.2 | 68.0 | 60.3 |
| 1 1 1 | 6.6646 | 13.27 | 2 | 135.6 | 12.4 | 12.4 | 1.8 |
| 1 −1 0 | 6.4298 | 13.76 | 2 | 90.1 | 5.1 | 6.7 | 0.5 |
| 1 −1 1 | 5.9049 | 14.99 | 2 | 93.6 | 4.6 | 6.5 | 0.4 |
| 1 1 −1 | 5.5300 | 16.01 | 2 | 134.5 | 8.3 | 7.7 | 0.5 |
| 0 0 2 | 5.0451 | 17.56 | 2 | 117.8 | 5.3 | 12.6 | 1.0 |
| 1 0 2 | 5.0147 | 17.67 | 2 | 128.6 | 6.2 | 10.1 | 0.7 |
| 0 2 0 | 4.9786 | 17.80 | 2 | 117.3 | 5.1 | 10.4 | 0.7 |
| 2 0 1 | 4.8224 | 18.38 | 2 | 102.7 | 3.7 | 9.9 | 0.6 |
| 2 0 0 | 4.7890 | 18.51 | 2 | 138.0 | 6.5 | 9.2 | 0.5 |
| 2 1 1 | 4.6224 | 19.19 | 2 | 47.7 | 0.7 | 23.0 | 2.9 |
| 1 1 2 | 4.6182 | 19.20 | 2 | 139.6 | 6.2 | 7.2 | 0.3 |
| 2 1 0 | 4.5987 | 19.29 | 2 | 105.9 | 3.5 | 8.1 | 0.4 |
| 0 1 2 | 4.4896 | 19.76 | 2 | 59.0 | 1.0 | 35.1 | 6.5 |
| 1 2 1 | 4.4861 | 19.77 | 2 | 100.1 | 3.0 | 7.2 | 0.3 |
| 0 2 −1 | 4.4753 | 19.82 | 2 | 132.1 | 5.2 | 7.6 | 0.3 |
| 0 2 1 | 4.4542 | 19.92 | 2 | 40.1 | 0.5 | 41.5 | 8.9 |
| 1 −2 0 | 4.1649 | 21.32 | 2 | 58.6 | 0.9 | 29.8 | 4.0 |
| 2 −1 0 | 4.0793 | 21.77 | 2 | 201.9 | 10.0 | 30.4 | 4.0 |
| 2 0 2 | 4.0147 | 22.12 | 2 | 53.4 | 0.7 | 44.6 | 8.4 |
| 2 0 −1 | 3.9576 | 22.45 | 2 | 189.6 | 8.3 | 14.6 | 0.9 |
| 1 1 −2 | 3.8559 | 23.05 | 2 | 161.2 | 5.7 | 17.0 | 1.1 |
| 1 2 2 | 3.6716 | 24.22 | 2 | 81.3 | 1.3 | 69.2 | 17.0 |
| 0 2 −2 | 3.5543 | 25.03 | 2 | 182.7 | 6.1 | 15.1 | 0.8 |
| 0 0 3 | 3.3634 | 26.48 | 2 | 784.5 | 100.0 | 151.2 | 68.1 |
| 1 3 0 | 3.2956 | 27.03 | 2 | 146.3 | 3.3 | 12.7 | 0.5 |
| 3 1 1 | 3.2810 | 27.16 | 2 | 162.1 | 4.0 | 12.7 | 0.5 |
| 2 −2 1 | 3.2289 | 27.60 | 2 | 709.9 | 75.0 | 123.1 | 41.7 |
| 2 −2 0 | 3.2149 | 27.73 | 2 | 149.8 | 3.3 | 10.2 | 0.3 |
| 1 3 1 | 3.2102 | 27.77 | 2 | 799.1 | 93.8 | 109.7 | 32.8 |
| 3 0 0 | 3.1927 | 27.92 | 2 | 266.8 | 10.3 | 29.0 | 2.3 |
| 0 1 −3 | 3.1923 | 27.93 | 2 | 140.9 | 2.9 | 11.4 | 0.4 |
| 3 1 2 | 3.0594 | 29.17 | 2 | 674.1 | 60.1 | 83.4 | 17.2 |
| 2 1 −2 | 3.0545 | 29.21 | 2 | 52.5 | 0.4 | 36.3 | 3.3 |
| 2 −1 3 | 2.9252 | 30.54 | 2 | 307.1 | 11.3 | 46.4 | 4.9 |
| 1 1 −3 | 2.8693 | 31.15 | 2 | 174.5 | 3.5 | 28.9 | 1.8 |
| 3 1 −1 | 2.8407 | 31.47 | 2 | 684.7 | 52.7 | 156.1 | 52.4 |
| 1 −2 3 | 2.7767 | 32.21 | 2 | 153.9 | 2.5 | 52.8 | 5.7 |
| 3 0 3 | 2.6765 | 33.45 | 2 | 189.0 | 3.5 | 49.1 | 4.6 |
| 1 3 −2 | 2.6625 | 33.63 | 2 | 576.2 | 32.3 | 40.7 | 3.2 |
| −2 2 2 | 2.5208 | 35.59 | 2 | 527.5 | 24.0 | 4.6 | 0.0 |
| 1 4 0 | 2.5041 | 35.83 | 2 | 34.6 | 0.1 | 81.3 | 11.2 |
| 3 3 0 | 2.4995 | 35.90 | 2 | 324.7 | 8.9 | 118.2 | 23.5 |
| −1 3 2 | 2.4868 | 36.09 | 2 | 149.7 | 1.9 | 44.3 | 3.3 |
| −1 2 3 | 2.4815 | 36.17 | 2 | 188.0 | 2.9 | 70.9 | 8.4 |
| 4 0 1 | 2.4740 | 36.28 | 2 | 85.6 | 0.6 | 56.2 | 5.2 |
| 0 1 −4 | 2.4488 | 36.67 | 2 | 86.3 | 0.6 | 125.9 | 25.7 |
| 2 −3 2 | 2.4160 | 37.18 | 2 | 422.8 | 14.0 | 197.2 | 61.4 |
| 4 1 0 | 2.4134 | 37.23 | 2 | 133.9 | 1.4 | 86.5 | 11.8 |
| −2 3 1 | 2.3960 | 37.51 | 2 | 229.4 | 4.0 | 32.9 | 1.7 |
| 0 3 −3 | 2.3695 | 37.94 | 2 | 99.1 | 0.7 | 48.7 | 3.6 |
| 2 4 1 | 2.3620 | 38.07 | 2 | 7.1 | 0.0 | 111.7 | 18.9 |
| −2 1 3 | 2.3563 | 38.16 | 2 | 116.0 | 1.0 | 56.6 | 4.8 |
| −3 2 1 | 2.3353 | 38.52 | 2 | 120.6 | 1.1 | 137.2 | 27.9 |
| −3 1 2 | 2.3027 | 39.09 | 2 | 213.8 | 3.2 | 15.6 | 0.3 |
| 4 1 3 | 2.2479 | 40.08 | 2 | 116.1 | 0.9 | 149.8 | 30.9 |
| 0 2 4 | 2.2448 | 40.14 | 2 | 187.3 | 2.3 | 63.1 | 5.5 |
| 2 −2 4 | 2.1757 | 41.47 | 2 | 481.6 | 14.2 | 96.4 | 12.1 |
| 1 −4 2 | 2.1668 | 41.65 | 2 | 435.7 | 11.5 | 153.2 | 30.2 |
| 3 2 4 | 2.1577 | 41.83 | 2 | 226.1 | 3.1 | 60.2 | 4.6 |
| 4 2 −1 | 2.1341 | 42.32 | 2 | 454.9 | 12.1 | 226.8 | 64.4 |
| 1 2 −4 | 2.1229 | 42.55 | 2 | 132.2 | 1.0 | 60.6 | 4.6 |
| 1 3 4 | 2.0860 | 43.34 | 2 | 800.9 | 35.6 | 287.0 | 98.9 |
| 3 4 2 | 2.0850 | 43.36 | 2 | 119.7 | 0.8 | 50.2 | 3.0 |
| 2 4 −2 | 2.0474 | 44.20 | 2 | 256.9 | 3.5 | 29.5 | 1.0 |
| 4 −2 0 | 2.0397 | 44.38 | 2 | 215.7 | 2.5 | 56.1 | 3.6 |
| 2 0 −4 | 2.0309 | 44.58 | 2 | 230.2 | 2.8 | 55.0 | 3.5 |
| 4 0 4 | 2.0073 | 45.13 | 2 | 59.2 | 0.2 | 65.2 | 4.8 |
| 5 1 1 | 1.9981 | 45.35 | 2 | 238.3 | 2.9 | 29.4 | 1.0 |
| 4 0 −2 | 1.9788 | 45.82 | 2 | 151.2 | 1.1 | 73.3 | 5.9 |
| 3 −3 3 | 1.9683 | 46.08 | 2 | 169.7 | 1.4 | 104.9 | 11.9 |
| 1 2 5 | 1.9407 | 46.77 | 2 | 158.1 | 1.2 | 136.4 | 19.6 |
| 3 1 5 | 1.9369 | 46.87 | 2 | 491.3 | 11.2 | 88.8 | 8.3 |
| 1 −5 0 | 1.8930 | 48.02 | 2 | 570.2 | 14.3 | 156.3 | 24.6 |
| 5 2 0 | 1.8870 | 48.19 | 2 | 32.8 | 0.0 | 78.3 | 6.1 |
| 4 4 0 | 1.8746 | 48.52 | 2 | 494.4 | 10.5 | 100.3 | 9.9 |
| 2 −4 3 | 1.8689 | 48.68 | 2 | 265.6 | 3.0 | 155.9 | 23.9 |
| 0 5 −2 | 1.8561 | 49.04 | 2 | 132.3 | 0.7 | 59.7 | 3.5 |
| 4 −3 1 | 1.8499 | 49.22 | 2 | 242.6 | 2.5 | 59.5 | 3.4 |
| 3 3 −3 | 1.8433 | 49.40 | 2 | 270.9 | 3.0 | 78.0 | 5.8 |
| 2 4 4 | 1.8358 | 49.62 | 2 | 33.0 | 0.0 | 54.0 | 2.8 |
| 3 5 1 | 1.8349 | 49.64 | 2 | 56.0 | 0.1 | 56.4 | 3.0 |
| 5 −1 0 | 1.8300 | 49.79 | 2 | 346.5 | 4.9 | 81.3 | 6.3 |
| 5 −1 3 | 1.8005 | 50.66 | 2 | 308.9 | 3.7 | 48.6 | 2.2 |
| 2 3 5 | 1.7949 | 50.83 | 2 | 236.2 | 2.2 | 155.7 | 22.2 |
| 4 4 3 | 1.7907 | 50.96 | 2 | 559.0 | 12.0 | 108.2 | 10.7 |
| 3 1 −4 | 1.7739 | 51.48 | 2 | 389.8 | 5.7 | 101.9 | 9.3 |
| 4 1 −3 | 1.7615 | 51.86 | 2 | 169.2 | 1.1 | 108.8 | 10.5 |
| 5 −2 1 | 1.7450 | 52.39 | 2 | 487.6 | 8.6 | 136.8 | 16.3 |
| 2 −3 5 | 1.7019 | 53.82 | 2 | 215.5 | 1.6 | 122.9 | 12.6 |
| 1 −5 3 | 1.6902 | 54.23 | 2 | 324.6 | 3.5 | 33.4 | 0.9 |
| 2 −1 6 | 1.6893 | 54.26 | 2 | 324.1 | 3.5 | 74.8 | 4.6 |
| 0 0 6 | 1.6817 | 54.52 | 2 | 357.7 | 4.2 | 44.5 | 1.6 |
| 5 4 1 | 1.6805 | 54.56 | 2 | 158.3 | 0.8 | 118.6 | 11.5 |
| 3 0 6 | 1.6716 | 54.88 | 2 | 223.4 | 1.6 | 102.2 | 8.4 |
| 6 1 2 | 1.6660 | 55.08 | 2 | 414.9 | 5.6 | 98.4 | 7.8 |
| 1 3 −5 | 1.6623 | 55.21 | 2 | 339.2 | 3.7 | 91.1 | 6.6 |
| 6 2 1 | 1.6371 | 56.14 | 2 | 343.4 | 3.6 | 124.7 | 12.1 |
| 4 −3 4 | 1.6309 | 56.37 | 2 | 351.9 | 3.8 | 123.5 | 11.8 |
| 2 5 −3 | 1.6188 | 56.83 | 2 | 317.8 | 3.0 | 160.6 | 19.7 |
| −1 5 3 | 1.6119 | 57.09 | 2 | 525.2 | 8.2 | 137.2 | 14.3 |
| 2 6 −1 | 1.6058 | 57.33 | 2 | 461.8 | 6.3 | 114.4 | 9.9 |
| 2 6 2 | 1.6051 | 57.36 | 2 | 544.0 | 8.7 | 72.9 | 4.0 |
| 3 4 5 | 1.5996 | 57.57 | 2 | 166.8 | 0.8 | 66.6 | 3.3 |
| 6 0 0 | 1.5963 | 57.70 | 2 | 176.8 | 0.9 | 80.3 | 4.8 |
| −2 2 5 | 1.5899 | 57.96 | 2 | 432.2 | 5.4 | 146.4 | 15.9 |
| 5 −2 4 | 1.5874 | 58.06 | 2 | 373.0 | 4.0 | 92.7 | 6.4 |
| 1 −6 1 | 1.5869 | 58.08 | 2 | 262.6 | 2.0 | 112.9 | 9.4 |
| 5 −3 2 | 1.5856 | 58.13 | 2 | 125.9 | 0.5 | 87.0 | 5.6 |
| 6 −1 1 | 1.5808 | 58.32 | 2 | 168.7 | 0.8 | 141.9 | 14.8 |
| 1 −4 5 | 1.5768 | 58.49 | 2 | 380.4 | 4.1 | 102.3 | 7.7 |
| 1 6 −2 | 1.5751 | 58.56 | 2 | 43.3 | 0.1 | 62.0 | 2.8 |
| 1 5 −4 | 1.5382 | 60.11 | 2 | 270.7 | 1.9 | 84.9 | 5.1 |
| 6 1 −1 | 1.5352 | 60.23 | 2 | 343.5 | 3.1 | 122.9 | 10.6 |
| 5 4 4 | 1.5345 | 60.26 | 2 | 151.6 | 0.6 | 139.2 | 13.5 |
| 6 2 4 | 1.5297 | 60.47 | 2 | 313.3 | 2.6 | 72.9 | 3.7 |
| 4 2 −4 | 1.5272 | 60.58 | 2 | 363.0 | 3.4 | 97.9 | 6.6 |
| 4 4 −3 | 1.5178 | 61.00 | 2 | 300.2 | 2.3 | 90.4 | 5.6 |
| −5 2 2 | 1.5131 | 61.20 | 2 | 345.9 | 3.0 | 51.2 | 1.8 |
| 3 4 −4 | 1.5095 | 61.37 | 2 | 194.4 | 1.0 | 114.2 | 8.9 |
| −3 1 5 | 1.5039 | 61.62 | 2 | 397.6 | 4.0 | 217.5 | 32.0 |
| −1 6 2 | 1.5002 | 61.79 | 2 | 364.4 | 3.3 | 209.1 | 29.4 |
| 6 −2 2 | 1.4949 | 62.03 | 2 | 151.4 | 0.6 | 159.3 | 17.0 |
| 5 5 3 | 1.4799 | 62.73 | 2 | 217.9 | 1.1 | 135.7 | 12.1 |
| −5 1 3 | 1.4656 | 63.41 | 2 | 258.1 | 1.6 | 85.7 | 4.8 |
| 2 4 −5 | 1.4515 | 64.11 | 2 | 303.7 | 2.1 | 110.8 | 7.8 |
| 3 −3 6 | 1.4504 | 64.16 | 2 | 184.6 | 0.8 | 78.9 | 4.0 |
| −2 1 6 | 1.4480 | 64.28 | 2 | 88.3 | 0.2 | 82.4 | 4.3 |
| 3 −1 7 | 1.4303 | 65.17 | 2 | 317.3 | 2.2 | 205.3 | 26.3 |
| 4 −5 0 | 1.4277 | 65.30 | 2 | 408.3 | 3.7 | 82.4 | 4.2 |
| 3 2 7 | 1.4246 | 65.46 | 2 | 239.3 | 1.3 | 77.6 | 3.7 |
| 6 2 −2 | 1.4203 | 65.69 | 2 | 214.4 | 1.0 | 74.0 | 3.4 |
| 4 0 7 | 1.4006 | 66.73 | 2 | 250.4 | 1.3 | 146.8 | 13.0 |
| 4 −5 3 | 1.3939 | 67.09 | 2 | 325.1 | 2.2 | 94.3 | 5.3 |
| 4 4 6 | 1.3922 | 67.19 | 2 | 434.8 | 3.9 | 113.4 | 7.7 |
| 6 4 −1 | 1.3900 | 67.31 | 2 | 214.3 | 1.0 | 73.4 | 3.2 |
| 4 −4 5 | 1.3789 | 67.92 | 2 | 148.0 | 0.4 | 68.8 | 2.8 |
| 7 −1 2 | 1.3701 | 68.42 | 2 | 254.8 | 1.3 | 136.2 | 10.8 |
| 0 7 2 | 1.3669 | 68.60 | 2 | 295.4 | 1.7 | 173.8 | 17.5 |
| 3 6 −3 | 1.3650 | 68.71 | 2 | 85.1 | 0.1 | 73.9 | 3.2 |
| 4 6 4 | 1.3643 | 68.75 | 2 | 198.5 | 0.8 | 108.1 | 6.8 |
| 1 3 7 | 1.3616 | 68.90 | 2 | 409.0 | 3.3 | 153.8 | 13.6 |
| 1 4 −6 | 1.3590 | 69.06 | 2 | 60.4 | 0.1 | 74.0 | 3.2 |
| 3 0 −6 | 1.3539 | 69.35 | 2 | 57.2 | 0.1 | 93.8 | 5.0 |
| 3 7 −1 | 1.3488 | 69.66 | 2 | 306.7 | 1.8 | 162.3 | 15.0 |
| 1 −3 7 | 1.3440 | 69.94 | 2 | 142.3 | 0.4 | 73.8 | 3.1 |

### Limits

As a test, six supercells were drawn from the harmonic phonons' own distribution of displacements, with zero-point motion. This is the rms force that the harmonic constants miss in them, as a share of the whole, at the first of 100, 300 and 600 K where it passes 40%. The test's supercell is smaller than the phonons', and has harmonic constants of its own. A large share need not shift an element's mean frequency much.

| T (K) | All atoms of S1401 | O | K | Rb | Nb | Tl |
| --- | --- | --- | --- | --- | --- | --- |
| 300 | 28% | 26% | 45% | 62% | 26% | 63% |

Texture, absorption, anomalous scattering and diffuse scattering are left out. With the force constants interpolated between the supercell's own wave vectors, S1401 has imaginary modes down to 0.27i THz, which are left out of any sum that meets them. At q = (1/8, 0, 1/8) in the conventional cell's reciprocal axes, interpolation gives 0.27i THz, and a supercell that holds that wave vector gives 0.27 THz. So that mode is an artefact of the interpolation. For Tl in S1401 63% of the rms force isn't harmonic at 300 K, so that element's motion is rough from there. No separate long-range electric term is added to the phonons, so the splitting of longitudinal from transverse optical modes is missing at Γ and rough near it.

## Local structure and the atoms' vibrations of polymorph S1401

The phonons here are calculated in the learned interatomic potential that was used for the structure search.

Total scattering and X-ray absorption fine structure see distances between atoms, blurred by vibration. Neighbours tend to move together, so the blur is less than their separate motions would give. For two atoms joined by the unit vector d, the mean square relative displacement is σ² = d·U₁·d + d·U₂·d − 2⟨(d·u₁)(d·u₂)⟩, where U is an atom's own mean square displacement and the last term is summed over all the phonons with their phases.

### Polymorph S1401

The phonons are the learned potential's, from a supercell of 2580 atoms and a mesh of 6×6×6 wave vectors. Distances are those of its static structure, with no thermal expansion.

#### Near contacts

Each row is a set of contacts that symmetry makes equal, in the first shell of its two elements. Two elements are listed if their shortest distance is within 1.25 times the larger of their nearest-neighbour distances. A shell ends at the widest gap in their distances that begins within 1.35 times the shortest. σ² is in Å². The last column is the share of the two atoms' separate motion at 300 K that their moving together removes.

| Pair | Length (Å) | In the primitive cell | σ² at 20 K | σ² at 100 K | σ² at 200 K | σ² at 300 K | σ² at 450 K | σ² at 600 K | Correlation |
| --- | --- | --- | --- | --- | --- | --- | --- | --- | --- |
| K–O | 2.625 | 1 | 0.0058 | 0.0067 | 0.0094 | 0.0127 | 0.0182 | 0.0238 | 63% |
| K–O | 2.646 | 1 | 0.0059 | 0.0070 | 0.0099 | 0.0136 | 0.0194 | 0.0255 | 61% |
| K–O | 2.653 | 1 | 0.0051 | 0.0062 | 0.0090 | 0.0123 | 0.0175 | 0.0229 | 40% |
| K–O | 2.656 | 1 | 0.0051 | 0.0062 | 0.0089 | 0.0122 | 0.0174 | 0.0228 | 40% |
| K–O | 2.697 | 1 | 0.0060 | 0.0073 | 0.0107 | 0.0148 | 0.0213 | 0.0279 | 43% |
| K–O | 2.701 | 1 | 0.0060 | 0.0074 | 0.0109 | 0.0151 | 0.0218 | 0.0286 | 42% |
| K–O | 2.750 | 1 | 0.0061 | 0.0084 | 0.0134 | 0.0189 | 0.0275 | 0.0362 | 39% |
| K–O | 2.751 | 1 | 0.0061 | 0.0080 | 0.0126 | 0.0177 | 0.0258 | 0.0339 | 39% |
| K–O | 2.762 | 1 | 0.0074 | 0.0096 | 0.0150 | 0.0212 | 0.0308 | 0.0407 | 50% |
| K–O | 2.762 | 1 | 0.0076 | 0.0099 | 0.0157 | 0.0222 | 0.0323 | 0.0426 | 50% |
| K–O | 2.768 | 1 | 0.0065 | 0.0090 | 0.0144 | 0.0203 | 0.0296 | 0.0390 | 33% |
| K–O | 2.790 | 1 | 0.0069 | 0.0097 | 0.0157 | 0.0224 | 0.0326 | 0.0431 | 35% |
| K–O | 2.821 | 1 | 0.0065 | 0.0099 | 0.0163 | 0.0233 | 0.0340 | 0.0449 | 24% |
| K–O | 2.828 | 1 | 0.0081 | 0.0104 | 0.0164 | 0.0232 | 0.0338 | 0.0446 | 39% |
| K–O | 2.840 | 1 | 0.0081 | 0.0109 | 0.0173 | 0.0245 | 0.0358 | 0.0473 | 39% |
| K–O | 2.850 | 1 | 0.0089 | 0.0132 | 0.0219 | 0.0315 | 0.0463 | 0.0613 | 28% |
| K–O | 2.889 | 1 | 0.0095 | 0.0144 | 0.0242 | 0.0350 | 0.0515 | 0.0682 | 28% |
| K–O | 2.894 | 1 | 0.0067 | 0.0105 | 0.0175 | 0.0251 | 0.0367 | 0.0485 | 21% |
| K–O | 2.934 | 1 | 0.0089 | 0.0135 | 0.0228 | 0.0328 | 0.0482 | 0.0638 | 28% |
| K–O | 2.959 | 1 | 0.0093 | 0.0146 | 0.0249 | 0.0360 | 0.0531 | 0.0703 | 20% |
| K–O | 3.006 | 1 | 0.0124 | 0.0277 | 0.0509 | 0.0750 | 0.1115 | 0.1482 | 6% |
| K–O | 3.109 | 1 | 0.0088 | 0.0147 | 0.0253 | 0.0367 | 0.0541 | 0.0718 | 15% |
| K–O | 3.146 | 1 | 0.0145 | 0.0359 | 0.0674 | 0.0996 | 0.1485 | 0.1975 | −14% |
| K–O | 3.176 | 1 | 0.0088 | 0.0143 | 0.0246 | 0.0355 | 0.0523 | 0.0693 | 14% |
| K–O | 3.212 | 1 | 0.0086 | 0.0142 | 0.0242 | 0.0350 | 0.0515 | 0.0682 | 15% |
| K–O | 3.268 | 1 | 0.0091 | 0.0150 | 0.0260 | 0.0377 | 0.0556 | 0.0736 | 11% |
| K–O | 3.289 | 1 | 0.0204 | 0.0586 | 0.1124 | 0.1671 | 0.2497 | 0.3325 | −22% |
| K–O | 3.301 | 1 | 0.0192 | 0.0533 | 0.1020 | 0.1515 | 0.2263 | 0.3013 | −14% |
| Rb–O | 2.689 | 1 | 0.0038 | 0.0049 | 0.0072 | 0.0098 | 0.0140 | 0.0183 | 47% |
| Rb–O | 2.691 | 1 | 0.0037 | 0.0047 | 0.0067 | 0.0091 | 0.0129 | 0.0169 | 47% |
| Rb–O | 2.726 | 1 | 0.0050 | 0.0061 | 0.0088 | 0.0121 | 0.0174 | 0.0228 | 68% |
| Rb–O | 2.738 | 1 | 0.0046 | 0.0056 | 0.0082 | 0.0112 | 0.0160 | 0.0210 | 52% |
| Rb–O | 2.739 | 1 | 0.0051 | 0.0064 | 0.0095 | 0.0131 | 0.0189 | 0.0248 | 70% |
| Rb–O | 2.751 | 1 | 0.0044 | 0.0057 | 0.0087 | 0.0121 | 0.0175 | 0.0230 | 59% |
| Rb–O | 2.753 | 1 | 0.0047 | 0.0062 | 0.0092 | 0.0128 | 0.0184 | 0.0242 | 51% |
| Rb–O | 2.773 | 1 | 0.0045 | 0.0058 | 0.0088 | 0.0123 | 0.0177 | 0.0232 | 52% |
| Rb–O | 2.774 | 1 | 0.0045 | 0.0061 | 0.0094 | 0.0131 | 0.0189 | 0.0249 | 49% |
| Rb–O | 2.797 | 1 | 0.0048 | 0.0065 | 0.0101 | 0.0142 | 0.0206 | 0.0271 | 51% |
| Rb–O | 2.875 | 1 | 0.0061 | 0.0079 | 0.0122 | 0.0172 | 0.0250 | 0.0329 | 50% |
| Rb–O | 2.877 | 1 | 0.0046 | 0.0071 | 0.0116 | 0.0164 | 0.0239 | 0.0315 | 34% |
| Rb–O | 2.893 | 1 | 0.0066 | 0.0095 | 0.0154 | 0.0220 | 0.0321 | 0.0425 | 54% |
| Rb–O | 2.909 | 1 | 0.0046 | 0.0070 | 0.0113 | 0.0160 | 0.0233 | 0.0307 | 33% |
| Rb–O | 2.931 | 1 | 0.0067 | 0.0089 | 0.0140 | 0.0199 | 0.0290 | 0.0383 | 45% |
| Rb–O | 2.950 | 1 | 0.0071 | 0.0106 | 0.0176 | 0.0253 | 0.0372 | 0.0492 | 45% |
| Rb–O | 2.974 | 1 | 0.0065 | 0.0095 | 0.0156 | 0.0223 | 0.0326 | 0.0431 | 39% |
| Rb–O | 2.987 | 1 | 0.0074 | 0.0114 | 0.0190 | 0.0274 | 0.0403 | 0.0533 | 27% |
| Rb–O | 3.005 | 1 | 0.0093 | 0.0224 | 0.0413 | 0.0609 | 0.0905 | 0.1203 | 32% |
| Rb–O | 3.013 | 1 | 0.0068 | 0.0104 | 0.0173 | 0.0248 | 0.0364 | 0.0481 | 33% |
| Rb–O | 3.026 | 1 | 0.0079 | 0.0128 | 0.0218 | 0.0315 | 0.0464 | 0.0615 | 28% |
| Rb–O | 3.053 | 1 | 0.0104 | 0.0268 | 0.0500 | 0.0739 | 0.1100 | 0.1463 | 23% |
| Rb–O | 3.143 | 1 | 0.0064 | 0.0103 | 0.0174 | 0.0250 | 0.0367 | 0.0486 | 24% |
| Rb–O | 3.225 | 1 | 0.0140 | 0.0404 | 0.0771 | 0.1144 | 0.1708 | 0.2274 | 1% |
| Rb–O | 3.240 | 1 | 0.0067 | 0.0111 | 0.0191 | 0.0275 | 0.0405 | 0.0536 | 19% |
| Rb–O | 3.247 | 1 | 0.0067 | 0.0120 | 0.0208 | 0.0301 | 0.0444 | 0.0589 | 17% |
| Rb–O | 3.265 | 1 | 0.0069 | 0.0116 | 0.0199 | 0.0287 | 0.0423 | 0.0560 | 22% |
| Nb–O | 1.770 | 1 | 0.0015 | 0.0015 | 0.0015 | 0.0015 | 0.0017 | 0.0020 | 91% |
| Nb–O | 1.775 | 1 | 0.0015 | 0.0015 | 0.0015 | 0.0015 | 0.0017 | 0.0020 | 90% |
| Nb–O | 1.776 | 1 | 0.0015 | 0.0015 | 0.0015 | 0.0016 | 0.0018 | 0.0021 | 92% |
| Nb–O | 1.777 | 1 | 0.0015 | 0.0015 | 0.0015 | 0.0016 | 0.0018 | 0.0020 | 91% |
| Nb–O | 1.777 | 1 | 0.0015 | 0.0015 | 0.0016 | 0.0016 | 0.0019 | 0.0022 | 92% |
| Nb–O | 1.781 | 1 | 0.0015 | 0.0015 | 0.0016 | 0.0017 | 0.0019 | 0.0022 | 91% |
| Nb–O | 1.782 | 1 | 0.0015 | 0.0015 | 0.0015 | 0.0016 | 0.0018 | 0.0020 | 90% |
| Nb–O | 1.783 | 1 | 0.0015 | 0.0015 | 0.0016 | 0.0017 | 0.0019 | 0.0022 | 91% |
| Nb–O | 1.784 | 1 | 0.0015 | 0.0015 | 0.0016 | 0.0017 | 0.0019 | 0.0022 | 89% |
| Nb–O | 1.784 | 1 | 0.0016 | 0.0016 | 0.0016 | 0.0017 | 0.0019 | 0.0022 | 90% |
| Nb–O | 1.784 | 1 | 0.0015 | 0.0015 | 0.0016 | 0.0017 | 0.0019 | 0.0022 | 90% |
| Nb–O | 1.785 | 1 | 0.0015 | 0.0016 | 0.0016 | 0.0017 | 0.0020 | 0.0023 | 90% |
| Nb–O | 1.892 | 1 | 0.0020 | 0.0020 | 0.0022 | 0.0025 | 0.0031 | 0.0038 | 83% |
| Nb–O | 1.896 | 1 | 0.0020 | 0.0020 | 0.0022 | 0.0025 | 0.0031 | 0.0037 | 82% |
| Nb–O | 1.898 | 1 | 0.0020 | 0.0020 | 0.0022 | 0.0025 | 0.0030 | 0.0037 | 85% |
| Nb–O | 1.899 | 1 | 0.0020 | 0.0020 | 0.0022 | 0.0025 | 0.0031 | 0.0038 | 85% |
| Nb–O | 1.902 | 1 | 0.0020 | 0.0021 | 0.0022 | 0.0025 | 0.0031 | 0.0038 | 82% |
| Nb–O | 1.905 | 1 | 0.0020 | 0.0021 | 0.0023 | 0.0026 | 0.0032 | 0.0039 | 85% |
| Nb–O | 1.907 | 1 | 0.0021 | 0.0021 | 0.0023 | 0.0026 | 0.0033 | 0.0040 | 85% |
| Nb–O | 1.907 | 1 | 0.0021 | 0.0021 | 0.0023 | 0.0027 | 0.0033 | 0.0041 | 85% |
| Nb–O | 1.911 | 1 | 0.0021 | 0.0021 | 0.0024 | 0.0027 | 0.0034 | 0.0041 | 81% |
| Nb–O | 1.912 | 1 | 0.0021 | 0.0021 | 0.0023 | 0.0027 | 0.0033 | 0.0041 | 81% |
| Nb–O | 1.915 | 1 | 0.0021 | 0.0022 | 0.0024 | 0.0027 | 0.0034 | 0.0042 | 81% |
| Nb–O | 1.922 | 1 | 0.0021 | 0.0022 | 0.0024 | 0.0028 | 0.0035 | 0.0043 | 85% |
| Nb–O | 1.946 | 1 | 0.0023 | 0.0024 | 0.0027 | 0.0032 | 0.0041 | 0.0051 | 84% |
| Nb–O | 1.947 | 1 | 0.0023 | 0.0024 | 0.0028 | 0.0033 | 0.0042 | 0.0053 | 84% |
| Nb–O | 1.950 | 1 | 0.0023 | 0.0024 | 0.0028 | 0.0033 | 0.0042 | 0.0053 | 85% |
| Nb–O | 1.951 | 1 | 0.0024 | 0.0025 | 0.0028 | 0.0033 | 0.0043 | 0.0054 | 85% |
| Nb–O | 1.953 | 1 | 0.0024 | 0.0025 | 0.0028 | 0.0034 | 0.0044 | 0.0055 | 85% |
| Nb–O | 1.955 | 1 | 0.0024 | 0.0025 | 0.0029 | 0.0035 | 0.0045 | 0.0057 | 85% |
| Nb–O | 1.976 | 1 | 0.0025 | 0.0026 | 0.0030 | 0.0036 | 0.0047 | 0.0059 | 81% |
| Nb–O | 1.977 | 1 | 0.0025 | 0.0026 | 0.0030 | 0.0036 | 0.0047 | 0.0059 | 82% |
| Nb–O | 1.983 | 1 | 0.0026 | 0.0027 | 0.0032 | 0.0039 | 0.0051 | 0.0065 | 82% |
| Nb–O | 1.987 | 1 | 0.0026 | 0.0027 | 0.0032 | 0.0039 | 0.0051 | 0.0064 | 82% |
| Nb–O | 1.989 | 1 | 0.0026 | 0.0027 | 0.0031 | 0.0038 | 0.0050 | 0.0063 | 82% |
| Nb–O | 1.993 | 1 | 0.0026 | 0.0028 | 0.0033 | 0.0040 | 0.0053 | 0.0067 | 82% |
| Nb–O | 2.031 | 1 | 0.0028 | 0.0029 | 0.0035 | 0.0042 | 0.0056 | 0.0072 | 82% |
| Nb–O | 2.035 | 1 | 0.0028 | 0.0029 | 0.0034 | 0.0041 | 0.0055 | 0.0070 | 81% |
| Nb–O | 2.036 | 1 | 0.0027 | 0.0029 | 0.0033 | 0.0041 | 0.0054 | 0.0068 | 81% |
| Nb–O | 2.039 | 1 | 0.0028 | 0.0030 | 0.0036 | 0.0044 | 0.0059 | 0.0075 | 81% |
| Nb–O | 2.045 | 1 | 0.0028 | 0.0030 | 0.0036 | 0.0044 | 0.0059 | 0.0076 | 81% |
| Nb–O | 2.047 | 1 | 0.0025 | 0.0027 | 0.0031 | 0.0038 | 0.0050 | 0.0063 | 70% |
| Nb–O | 2.050 | 1 | 0.0029 | 0.0030 | 0.0036 | 0.0044 | 0.0059 | 0.0075 | 81% |
| Nb–O | 2.052 | 1 | 0.0025 | 0.0026 | 0.0031 | 0.0038 | 0.0049 | 0.0062 | 70% |
| Nb–O | 2.056 | 1 | 0.0026 | 0.0027 | 0.0033 | 0.0040 | 0.0054 | 0.0068 | 70% |
| Nb–O | 2.063 | 1 | 0.0026 | 0.0028 | 0.0034 | 0.0041 | 0.0055 | 0.0070 | 68% |
| Nb–O | 2.066 | 1 | 0.0030 | 0.0033 | 0.0040 | 0.0050 | 0.0067 | 0.0086 | 77% |
| Nb–O | 2.069 | 1 | 0.0026 | 0.0028 | 0.0033 | 0.0041 | 0.0055 | 0.0070 | 73% |
| Nb–O | 2.071 | 1 | 0.0031 | 0.0033 | 0.0041 | 0.0051 | 0.0069 | 0.0089 | 76% |
| Nb–O | 2.072 | 1 | 0.0027 | 0.0029 | 0.0034 | 0.0042 | 0.0057 | 0.0072 | 67% |
| Nb–O | 2.075 | 1 | 0.0031 | 0.0033 | 0.0041 | 0.0051 | 0.0070 | 0.0090 | 78% |
| Nb–O | 2.076 | 1 | 0.0031 | 0.0033 | 0.0040 | 0.0050 | 0.0068 | 0.0087 | 79% |
| Nb–O | 2.079 | 1 | 0.0026 | 0.0028 | 0.0033 | 0.0041 | 0.0054 | 0.0069 | 71% |
| Nb–O | 2.079 | 1 | 0.0027 | 0.0029 | 0.0036 | 0.0045 | 0.0060 | 0.0077 | 70% |
| Nb–O | 2.081 | 1 | 0.0027 | 0.0029 | 0.0035 | 0.0043 | 0.0057 | 0.0073 | 71% |
| Nb–O | 2.082 | 1 | 0.0027 | 0.0030 | 0.0036 | 0.0045 | 0.0060 | 0.0077 | 66% |
| Nb–O | 2.083 | 1 | 0.0032 | 0.0034 | 0.0041 | 0.0052 | 0.0071 | 0.0091 | 77% |
| Nb–O | 2.084 | 1 | 0.0027 | 0.0028 | 0.0035 | 0.0043 | 0.0057 | 0.0073 | 70% |
| Nb–O | 2.085 | 1 | 0.0032 | 0.0034 | 0.0041 | 0.0052 | 0.0071 | 0.0091 | 78% |
| Nb–O | 2.086 | 1 | 0.0027 | 0.0030 | 0.0036 | 0.0045 | 0.0061 | 0.0077 | 69% |
| Tl–O | 2.651 | 1 | 0.0056 | 0.0082 | 0.0131 | 0.0187 | 0.0273 | 0.0360 | 61% |
| Tl–O | 2.685 | 1 | 0.0048 | 0.0101 | 0.0179 | 0.0259 | 0.0382 | 0.0506 | 28% |
| Tl–O | 2.701 | 1 | 0.0058 | 0.0090 | 0.0150 | 0.0215 | 0.0316 | 0.0417 | 43% |
| Tl–O | 2.707 | 1 | 0.0058 | 0.0116 | 0.0204 | 0.0296 | 0.0437 | 0.0579 | 25% |
| Tl–O | 2.723 | 1 | 0.0059 | 0.0115 | 0.0200 | 0.0291 | 0.0429 | 0.0569 | 19% |
| Tl–O | 2.728 | 1 | 0.0051 | 0.0106 | 0.0187 | 0.0271 | 0.0399 | 0.0529 | 19% |
| Tl–O | 2.768 | 1 | 0.0054 | 0.0102 | 0.0179 | 0.0260 | 0.0383 | 0.0508 | 23% |
| Tl–O | 2.780 | 1 | 0.0057 | 0.0116 | 0.0207 | 0.0301 | 0.0445 | 0.0590 | 19% |
| Tl–O | 2.794 | 1 | 0.0056 | 0.0107 | 0.0189 | 0.0275 | 0.0406 | 0.0538 | 21% |
| Tl–O | 2.800 | 1 | 0.0061 | 0.0132 | 0.0238 | 0.0348 | 0.0515 | 0.0683 | 14% |
| Tl–O | 2.840 | 1 | 0.0073 | 0.0156 | 0.0280 | 0.0410 | 0.0608 | 0.0807 | 44% |
| Tl–O | 2.868 | 1 | 0.0089 | 0.0200 | 0.0367 | 0.0541 | 0.0804 | 0.1068 | 15% |
| Tl–O | 2.874 | 1 | 0.0088 | 0.0199 | 0.0364 | 0.0536 | 0.0797 | 0.1060 | 16% |
| Tl–O | 2.901 | 1 | 0.0078 | 0.0152 | 0.0270 | 0.0394 | 0.0584 | 0.0775 | 25% |
| Tl–O | 2.906 | 1 | 0.0058 | 0.0147 | 0.0270 | 0.0395 | 0.0587 | 0.0779 | 9% |
| Tl–O | 2.908 | 1 | 0.0094 | 0.0210 | 0.0385 | 0.0568 | 0.0844 | 0.1122 | 4% |
| Tl–O | 2.914 | 1 | 0.0065 | 0.0180 | 0.0336 | 0.0496 | 0.0737 | 0.0979 | 5% |
| Tl–O | 2.915 | 1 | 0.0084 | 0.0180 | 0.0326 | 0.0478 | 0.0709 | 0.0942 | 17% |
| Tl–O | 2.965 | 1 | 0.0094 | 0.0207 | 0.0379 | 0.0558 | 0.0830 | 0.1103 | 3% |
| Tl–O | 3.007 | 1 | 0.0076 | 0.0163 | 0.0293 | 0.0430 | 0.0637 | 0.0846 | 16% |
| Tl–O | 3.042 | 1 | 0.0081 | 0.0181 | 0.0330 | 0.0485 | 0.0720 | 0.0957 | 17% |
| Tl–O | 3.096 | 1 | 0.0109 | 0.0285 | 0.0536 | 0.0794 | 0.1183 | 0.1574 | 16% |
| Tl–O | 3.132 | 1 | 0.0074 | 0.0174 | 0.0320 | 0.0471 | 0.0699 | 0.0929 | 10% |
| Tl–O | 3.174 | 1 | 0.0083 | 0.0217 | 0.0406 | 0.0600 | 0.0893 | 0.1187 | 4% |
| Tl–O | 3.181 | 1 | 0.0066 | 0.0143 | 0.0257 | 0.0376 | 0.0558 | 0.0740 | 14% |
| Tl–O | 3.202 | 1 | 0.0070 | 0.0155 | 0.0280 | 0.0410 | 0.0608 | 0.0808 | 10% |
| K–Rb | 3.316 | 1 | 0.0048 | 0.0070 | 0.0119 | 0.0173 | 0.0255 | 0.0338 | 44% |
| K–Rb | 3.655 | 1 | 0.0064 | 0.0136 | 0.0251 | 0.0371 | 0.0552 | 0.0734 | 37% |
| K–Rb | 3.894 | 1 | 0.0119 | 0.0339 | 0.0656 | 0.0978 | 0.1463 | 0.1949 | 29% |
| K–Rb | 4.127 | 1 | 0.0152 | 0.0527 | 0.1032 | 0.1541 | 0.2308 | 0.3075 | 23% |
| K–Rb | 4.150 | 1 | 0.0067 | 0.0139 | 0.0256 | 0.0378 | 0.0563 | 0.0748 | 19% |
| K–Rb | 4.216 | 1 | 0.0068 | 0.0145 | 0.0268 | 0.0396 | 0.0590 | 0.0784 | 14% |
| K–Rb | 4.387 | 1 | 0.0103 | 0.0288 | 0.0555 | 0.0826 | 0.1235 | 0.1644 | 36% |
| K–Rb | 4.405 | 1 | 0.0118 | 0.0363 | 0.0705 | 0.1051 | 0.1572 | 0.2094 | 40% |

Where a shell is narrow, a measurement sees its thermal σ² and the static variance of its lengths added together. By kind, and split at any gap of over 0.2 Å, these are:

| Pair | Contacts in the primitive cell | Mean length (Å) | Static variance (Å²) | Thermal σ² at 20 K (Å²) | At 300 K | Range of lengths (Å) | Range of σ² at 300 K |
| --- | --- | --- | --- | --- | --- | --- | --- |
| K–O | 28 | 2.896 | 0.0433 | 0.0086 | 0.0383 | 2.625 to 3.301 | 0.0122 to 0.1671 |
| Rb–O | 27 | 2.928 | 0.0315 | 0.0063 | 0.0260 | 2.689 to 3.265 | 0.0091 to 0.1144 |
| Nb–O | 60 | 1.956 | 0.0116 | 0.0023 | 0.0033 | 1.770 to 2.086 | 0.0015 to 0.0052 |
| Tl–O | 26 | 2.895 | 0.0261 | 0.0071 | 0.0409 | 2.651 to 3.202 | 0.0187 to 0.0794 |
| K–Rb from 3.32 Å | 1 | 3.316 | 0.0000 | 0.0048 | 0.0173 | 3.316 to 3.316 | 0.0173 to 0.0173 |
| K–Rb from 3.65 Å | 1 | 3.655 | 0.0000 | 0.0064 | 0.0371 | 3.655 to 3.655 | 0.0371 to 0.0371 |
| K–Rb from 3.89 Å | 1 | 3.894 | 0.0000 | 0.0119 | 0.0978 | 3.894 to 3.894 | 0.0978 to 0.0978 |
| K–Rb from 4.13 Å | 5 | 4.257 | 0.0138 | 0.0101 | 0.0838 | 4.127 to 4.405 | 0.0378 to 0.1541 |

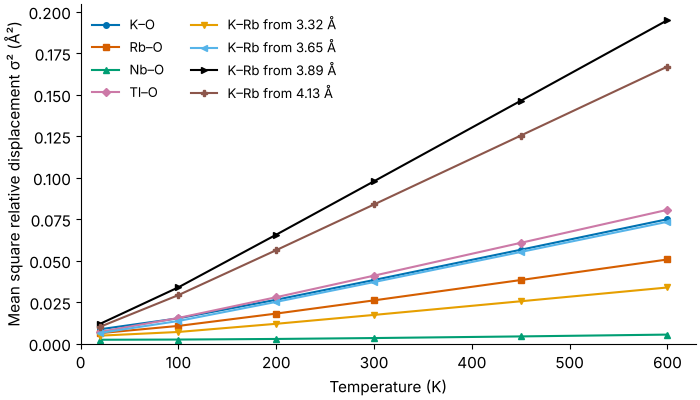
The mean σ² of each kind of near contact in S1401. A stiff bond has a small value that rises slowly.

#### Pair distribution

Every pair within 13.5 Å adds a Gaussian of variance σ² at its distance. With ρᵢⱼ(r) the pairs of two elements per Å and per atom, each counted from both of its atoms, ρ the atoms per Å³ and w an element's weight, G(r) = Σ wᵢ·wⱼ·ρᵢⱼ(r)/(⟨w⟩²·r) − 4πr·ρ. Here ρ = 1/16.469. For X-rays w is taken as the atomic number, and for neutrons it is the natural element's scattering length in pymatgen's table. At 300 K, in 1/Å²:

| r (Å) | X-rays | neutrons |
| --- | --- | --- |
| 1.20 | −0.92 | −0.92 |
| 1.30 | −0.99 | −0.99 |
| 1.40 | −1.07 | −1.07 |
| 1.50 | −1.14 | −1.14 |
| 1.60 | −1.22 | −1.22 |
| 1.70 | −1.07 | −0.94 |
| 1.80 | 0.08 | 0.95 |
| 1.90 | 0.26 | 1.27 |
| 2.00 | 0.41 | 1.57 |
| 2.10 | −0.22 | 0.60 |
| 2.20 | −1.37 | −1.19 |
| 2.30 | −1.36 | −1.14 |
| 2.40 | −1.29 | −1.00 |
| 2.50 | −1.36 | −0.93 |
| 2.60 | −1.05 | 0.29 |
| 2.70 | −0.66 | 1.39 |
| 2.80 | −0.58 | 1.91 |
| 2.90 | −0.75 | 2.02 |
| 3.00 | −1.12 | 0.96 |
| 3.10 | −1.42 | −0.43 |
| 3.20 | −0.15 | −0.70 |
| 3.30 | 1.81 | −0.28 |
| 3.40 | 1.86 | −0.37 |
| 3.50 | 1.25 | −0.59 |
| 3.60 | 0.97 | −0.38 |
| 3.70 | 1.50 | 0.35 |
| 3.80 | 1.54 | 0.65 |
| 3.90 | 1.20 | 0.27 |
| 4.00 | 1.49 | 0.14 |
| 4.10 | 1.41 | −0.15 |
| 4.20 | 0.68 | −0.70 |
| 4.30 | 0.44 | −0.80 |
| 4.40 | 0.38 | −0.26 |
| 4.50 | 0.13 | 0.11 |
| 4.60 | −0.37 | −0.12 |
| 4.70 | −0.60 | −0.18 |
| 4.80 | −0.49 | 0.08 |
| 4.90 | −0.09 | 0.59 |
| 5.00 | 0.70 | 1.57 |
| 5.10 | 0.46 | 1.50 |
| 5.20 | −0.68 | 0.39 |
| 5.30 | −1.38 | −0.44 |
| 5.40 | −1.80 | −0.86 |
| 5.50 | −1.98 | −0.99 |
| 5.60 | −1.62 | −0.91 |
| 5.70 | −0.98 | −0.83 |
| 5.80 | −1.01 | −0.89 |
| 5.90 | −1.06 | −0.84 |
| 6.00 | −1.13 | −0.91 |
| 6.10 | −1.17 | −0.77 |
| 6.20 | −0.99 | −0.55 |
| 6.30 | −0.40 | −0.32 |
| 6.40 | 0.56 | 0.08 |
| 6.50 | 1.50 | 0.59 |
| 6.60 | 1.71 | 0.73 |
| 6.70 | 1.51 | 0.49 |
| 6.80 | 1.14 | −0.01 |
| 6.90 | 0.99 | −0.24 |
| 7.00 | 1.09 | −0.11 |
| 7.10 | 1.09 | 0.05 |
| 7.20 | 0.85 | 0.13 |
| 7.30 | 0.54 | 0.06 |
| 7.40 | 0.34 | −0.01 |
| 7.50 | 0.25 | 0.11 |
| 7.60 | 0.19 | 0.50 |
| 7.70 | 0.06 | 0.77 |
| 7.80 | 0.10 | 0.70 |
| 7.90 | −0.10 | 0.34 |
| 8.00 | −0.64 | −0.10 |

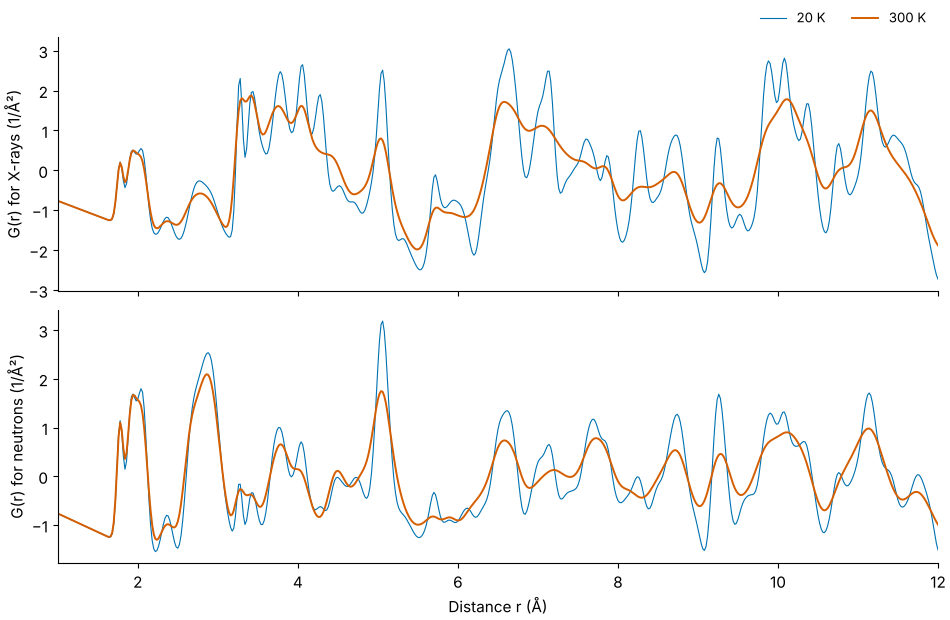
The reduced pair distribution function of S1401 at 20 and 300 K, weighted for X-rays and for neutrons. The peaks' widths come from harmonic vibration alone, with no instrument's blur.

#### Kinetic energies and isotopes

An atom's kinetic energy K is half of its share of every mode's energy, and its mean force constant is its mass times its mean square angular frequency. K exceeds the classical 3kT/2 by an amount that, when hot, goes as the force constant over the mass, so among one element's sites the stiffest draws the heavy isotopes most. Modes too soft to count elsewhere are given their classical energy here. For a nominal isotope one unit heavier than the element's mean mass m, whether or not it has one, ln β = (K/kT − 3/2)/(m + 1), to first order in the mass. For the first site below at 300 K that is (53.791/25.852 − 1.5)/(16.00 + 1) = 34.16×10⁻³. Between two phases at equilibrium the difference of their 1000 ln β is the vibrational part of the fractionation, per thousand. In the heaviest elements the nucleus's size matters more.

| Element | Atoms | Nearest neighbour (Å) | K at 20 K (meV) | K at 300 K | K at 600 K | Force constant (N/m) | 1000 ln β at 300 K | At 600 K |
| --- | --- | --- | --- | --- | --- | --- | --- | --- |
| O | 1 | 1.784 | 37.555 | 53.791 | 86.093 | 228 | 34.16 | 9.71 |
| O | 1 | 1.775 | 39.217 | 54.730 | 86.669 | 245 | 36.30 | 10.37 |
| O | 1 | 1.781 | 36.556 | 53.288 | 85.810 | 221 | 33.02 | 9.39 |
| O | 1 | 1.776 | 36.866 | 53.597 | 86.015 | 227 | 33.72 | 9.62 |
| O | 1 | 1.953 | 39.531 | 53.373 | 85.519 | 209 | 33.21 | 9.06 |
| O | 1 | 1.950 | 40.508 | 53.893 | 85.809 | 217 | 34.39 | 9.39 |
| O | 1 | 1.898 | 42.488 | 55.216 | 86.594 | 238 | 37.40 | 10.28 |
| O | 1 | 1.899 | 42.356 | 55.190 | 86.584 | 238 | 37.35 | 10.27 |
| O | 1 | 1.912 | 40.495 | 53.785 | 85.752 | 215 | 34.15 | 9.33 |
| O | 1 | 1.911 | 40.097 | 53.617 | 85.664 | 213 | 33.77 | 9.23 |
| O | 1 | 2.047 | 40.206 | 53.155 | 85.350 | 204 | 32.72 | 8.87 |
| O | 1 | 2.052 | 40.915 | 53.550 | 85.570 | 210 | 33.61 | 9.12 |
| O | 1 | 1.784 | 36.595 | 53.175 | 85.721 | 218 | 32.76 | 9.29 |
| O | 1 | 1.784 | 37.909 | 53.866 | 86.127 | 229 | 34.33 | 9.75 |
| O | 1 | 1.783 | 35.955 | 53.120 | 85.729 | 219 | 32.64 | 9.30 |
| O | 1 | 1.770 | 38.438 | 54.543 | 86.598 | 243 | 35.87 | 10.29 |
| O | 1 | 1.951 | 40.251 | 53.746 | 85.725 | 214 | 34.06 | 9.29 |
| O | 1 | 1.947 | 41.404 | 54.455 | 86.136 | 225 | 35.67 | 9.76 |
| O | 1 | 1.907 | 41.502 | 54.525 | 86.188 | 227 | 35.83 | 9.82 |
| O | 1 | 1.922 | 40.249 | 53.719 | 85.715 | 214 | 34.00 | 9.28 |
| O | 1 | 1.915 | 40.220 | 53.576 | 85.626 | 212 | 33.67 | 9.18 |
| O | 1 | 1.892 | 40.649 | 54.191 | 86.023 | 223 | 35.07 | 9.63 |
| O | 1 | 2.056 | 40.765 | 53.488 | 85.538 | 209 | 33.47 | 9.08 |
| O | 1 | 2.063 | 39.870 | 52.922 | 85.213 | 200 | 32.19 | 8.71 |
| O | 1 | 1.782 | 38.169 | 54.118 | 86.292 | 234 | 34.91 | 9.94 |
| O | 1 | 1.785 | 36.778 | 53.312 | 85.801 | 220 | 33.07 | 9.38 |
| O | 1 | 1.777 | 37.826 | 54.080 | 86.303 | 235 | 34.82 | 9.95 |
| O | 1 | 1.777 | 36.415 | 53.454 | 85.943 | 225 | 33.40 | 9.54 |
| O | 1 | 1.946 | 41.254 | 54.426 | 86.127 | 225 | 35.61 | 9.75 |
| O | 1 | 1.955 | 39.686 | 53.411 | 85.537 | 209 | 33.30 | 9.08 |
| O | 1 | 1.907 | 41.308 | 54.478 | 86.163 | 226 | 35.73 | 9.79 |
| O | 1 | 1.905 | 41.758 | 54.691 | 86.280 | 229 | 36.21 | 9.93 |
| O | 1 | 1.896 | 40.503 | 54.049 | 85.937 | 221 | 34.75 | 9.54 |
| O | 1 | 1.902 | 40.317 | 53.855 | 85.815 | 217 | 34.31 | 9.40 |
| O | 1 | 2.072 | 40.050 | 52.930 | 85.203 | 200 | 32.20 | 8.70 |
| O | 1 | 2.079 | 39.670 | 52.711 | 85.079 | 197 | 31.71 | 8.56 |
| K | 1 | 2.751 | 11.151 | 39.934 | 78.139 | 36 | 1.12 | 0.28 |
| K | 1 | 2.697 | 9.671 | 39.788 | 78.067 | 32 | 0.97 | 0.25 |
| K | 1 | 2.625 | 11.475 | 40.210 | 78.282 | 45 | 1.38 | 0.35 |
| K | 1 | 2.750 | 11.142 | 39.933 | 78.139 | 36 | 1.11 | 0.28 |
| Rb | 1 | 2.689 | 8.678 | 39.620 | 77.981 | 58 | 0.38 | 0.10 |
| Rb | 1 | 2.773 | 8.520 | 39.476 | 77.908 | 48 | 0.31 | 0.08 |
| Rb | 1 | 2.751 | 8.809 | 39.523 | 77.931 | 51 | 0.33 | 0.08 |
| Rb | 1 | 2.738 | 6.985 | 39.325 | 77.832 | 38 | 0.24 | 0.06 |
| Nb | 1 | 1.785 | 24.029 | 45.806 | 81.381 | 583 | 2.90 | 0.79 |
| Nb | 1 | 1.784 | 24.105 | 45.789 | 81.367 | 581 | 2.89 | 0.78 |
| Nb | 1 | 1.781 | 23.919 | 45.736 | 81.344 | 578 | 2.87 | 0.78 |
| Nb | 1 | 1.776 | 23.967 | 45.819 | 81.398 | 586 | 2.90 | 0.79 |
| Nb | 1 | 1.775 | 24.125 | 45.831 | 81.404 | 587 | 2.91 | 0.79 |
| Nb | 1 | 1.782 | 23.953 | 45.790 | 81.379 | 583 | 2.89 | 0.79 |
| Nb | 1 | 1.783 | 23.731 | 45.651 | 81.297 | 570 | 2.83 | 0.77 |
| Nb | 1 | 1.770 | 24.084 | 45.839 | 81.413 | 589 | 2.91 | 0.79 |
| Nb | 1 | 1.784 | 23.989 | 45.718 | 81.331 | 575 | 2.86 | 0.78 |
| Nb | 1 | 1.784 | 23.912 | 45.735 | 81.345 | 578 | 2.87 | 0.78 |
| Nb | 1 | 1.777 | 23.968 | 45.788 | 81.380 | 584 | 2.89 | 0.79 |
| Nb | 1 | 1.777 | 23.585 | 45.519 | 81.222 | 559 | 2.78 | 0.75 |
| Tl | 1 | 2.707 | 3.992 | 38.922 | 77.630 | 24 | 0.03 | 0.01 |
| Tl | 1 | 2.651 | 4.621 | 38.993 | 77.665 | 36 | 0.04 | 0.01 |
| Tl | 1 | 2.794 | 4.665 | 38.980 | 77.658 | 33 | 0.04 | 0.01 |
| Tl | 1 | 2.768 | 4.711 | 38.988 | 77.662 | 35 | 0.04 | 0.01 |

### Limits

As a test, six supercells were drawn from the harmonic phonons' own distribution of displacements, with zero-point motion. This is the rms force that the harmonic constants miss in them, as a share of the whole, at the first of 100, 300 and 600 K where it passes 40%. The test's supercell is smaller than the phonons', and has harmonic constants of its own. A large share need not shift an element's mean frequency much.

| T (K) | All atoms of S1401 | O | K | Rb | Nb | Tl |
| --- | --- | --- | --- | --- | --- | --- |
| 300 | 28% | 26% | 45% | 62% | 26% | 63% |

The motion is harmonic, so the peaks are symmetric. These values have no error bar of their own. With the force constants interpolated between the supercell's own wave vectors, S1401 has imaginary modes down to 0.27i THz, which are left out of any sum that meets them. At q = (1/8, 0, 1/8) in the conventional cell's reciprocal axes, interpolation gives 0.27i THz, and a supercell that holds that wave vector gives 0.27 THz. So that mode is an artefact of the interpolation. For Tl in S1401 63% of the rms force isn't harmonic at 300 K, so that element's motion is rough from there. No separate long-range electric term is added to the phonons, so the splitting of longitudinal from transverse optical modes is missing at Γ and rough near it. The K–O shell has no clear end, as the next distance after 3.301 Å is 3.596 Å. The Rb–O shell has no clear end, as the next distance after 3.265 Å is 3.421 Å. The list of Nb–O contacts stops at a gap after 2.086 Å. The next, at 2.344 Å, is still a close one, so the count doesn't give the coordination number. The Tl–O shell has no clear end, as the next distance after 3.202 Å is 3.364 Å.
